# Simulated properties of Sr5Ge2Cl2, polymorph S11

The nominal charges in Sr5Ge2Cl2 are Sr +2, Ge -4 and Cl -1. A structure search gave the polymorphs and their orderings their names. “The learned potential” is the interatomic potential of that search. Our DFT code, like VASP, is a plane-wave DFT code. These logs supplement a report on the compound, whose other calculations supply the inputs that aren't derived here.

S11, an ordered state, as relaxed in r²SCAN+rVV10 with no U, in fractional coordinates:
P1; a 9.425, b 11.709, c 16.235, α 90.6, β 98.2, γ 107.7
Sr 0.337 0.825 0.947
Sr 0.481 0.618 0.095
Sr 0.176 0.702 0.571
Sr 0.323 0.496 0.716
Sr 0.172 0.480 0.904
Sr 0.902 0.461 0.644
Sr 0.495 0.840 0.764
Sr 0.750 0.859 0.023
Sr 0.158 0.826 0.165
Sr 0.834 0.648 0.841
Sr 0.668 0.490 0.280
Sr 0.808 0.284 0.431
Sr 0.510 0.367 0.901
Sr 0.650 0.161 0.052
Sr 0.496 0.147 0.235
Sr 0.238 0.127 0.975
Sr 0.821 0.503 0.098
Sr 0.079 0.524 0.357
Sr 0.485 0.489 0.492
Sr 0.159 0.325 0.166
Sr 0.995 0.155 0.616
Sr 0.142 0.949 0.761
Sr 0.836 0.032 0.238
Sr 0.981 0.826 0.385
Sr 0.823 0.811 0.569
Sr 0.567 0.791 0.309
Sr 0.145 0.170 0.428
Sr 0.415 0.190 0.689
Sr 0.832 0.161 0.840
Sr 0.484 0.003 0.491
Ge 0.165 0.248 0.800
Ge 0.130 0.674 0.764
Ge 0.530 0.646 0.904
Ge 0.491 0.071 0.865
Ge 0.495 0.914 0.134
Ge 0.459 0.341 0.095
Ge 0.859 0.310 0.237
Ge 0.822 0.736 0.199
Ge 0.826 0.579 0.467
Ge 0.787 0.005 0.429
Ge 0.188 0.977 0.568
Ge 0.152 0.402 0.532
Cl 0.148 0.584 0.076
Cl 0.039 0.862 0.964
Cl 0.506 0.708 0.604
Cl 0.623 0.445 0.721
Cl 0.472 0.247 0.405
Cl 0.370 0.525 0.300
Cl 0.845 0.403 0.928
Cl 0.947 0.125 0.032
Cl 0.812 0.943 0.729
Cl 0.695 0.206 0.612
Cl 0.169 0.068 0.255
Cl 0.280 0.788 0.370
Sr has 5 or 6 Ge/Cl at 3.00–3.60 Å (uncounted ones from 3.64).
By those neighbours, the Sr polyhedra share corners, edges and faces with one another and form a three-dimensional network. All the bonds between cations and anions together form a three-dimensional network.

A calculation below may use another cell or other axes, or relax the structure again.

## Charges and bonding of Sr5Ge2Cl2 in polymorph S11

It is one ordered structure, in space group P1.

Bader's analysis divides space at the surfaces across which the electron density has no gradient, so that each nucleus has a basin. The basins were found in the density of all electrons, rebuilt from the projector-augmented waves, with the weights of Yu and Trinkle in critic2. The smooth valence density was then added up in them, since a grid can't resolve the cusps at the nuclei.

The cell has 54 atoms, and these vectors in Å, which fix the axes x, y and z and all fractional coordinates: a₁ = (9.4246, -0.0050, 0.0036); a₂ = (-3.5498, 11.1583, 0.0129); a₃ = (-2.3146, -0.9456, 16.0412). The density is that of r²SCAN+rVV10 in VASP at 600 eV, on a 3×2×2 mesh of k-points, and is tabulated on a grid of 144×180×240 points.

```
       N       E                     dE             d eps       ncg     rms          rms(c)
DAV:   1    -0.892238875000E+03   -0.89224E+03   -0.18498E+01  5496   0.134E+01    0.735E+01
DAV:   2    -0.892012333440E+03    0.22654E+00   -0.13860E+00  7856   0.511E+00    0.412E+01
DAV:   3    -0.891993142970E+03    0.19190E-01   -0.10835E+00  6968   0.265E+00    0.485E+00
DAV:   4    -0.891967800306E+03    0.25343E-01   -0.23296E-01  7912   0.193E+00    0.373E+00
DAV:   5    -0.891970783301E+03   -0.29830E-02   -0.31514E-02  8528   0.382E-01    0.613E-01
DAV:   6    -0.891970575134E+03    0.20817E-03   -0.15456E-03  7840   0.189E-01    0.265E-01
DAV:   7    -0.891970436714E+03    0.13842E-03   -0.23267E-04  5312   0.650E-02    0.649E-02
DAV:   8    -0.891970404454E+03    0.32260E-04   -0.29957E-05  3792   0.328E-02    0.403E-02
DAV:   9    -0.891970405395E+03   -0.94099E-06   -0.77897E-06  3392   0.178E-02
   1 F= -.89197041E+03 E0= -.89197041E+03  d E =-.269820E-31
```

This is critic2's table, with the atoms in order of atomic number. Volumes are in bohr³, each of 0.14818 Å³. The last column has the valence electrons in each basin, and the columns cp, ncp and mult, which label the sites, aren't used. Nor are Pop and Lap, the sums of the whole density and its Laplacian, which the cusps spoil.

```
* Integrated atomic properties
# Integrable properties 1 to 4
# Id   cp   ncp   Name  Z   mult     Volume            Pop             Lap          electrons
  1    1    1      Cl   17  --   2.32801061E+02  1.78982781E+01  1.28467771E+00  7.92374751E+00
  2    2    2      Cl   17  --   2.34311708E+02  1.74993624E+01 -5.74946207E-01  7.92797431E+00
  3    3    3      Cl   17  --   2.34849438E+02  1.78254321E+01 -9.25434835E-02  7.92419076E+00
  4    4    4      Cl   17  --   2.27343192E+02  1.87065803E+01  1.64758015E+00  7.91614312E+00
  5    5    5      Cl   17  --   2.24370693E+02  1.79159356E+01 -1.48766851E+00  7.91743329E+00
  6    6    6      Cl   17  --   2.29916342E+02  1.77574980E+01 -4.30471450E-01  7.92310398E+00
  7    7    7      Cl   17  --   2.24142676E+02  1.75341556E+01 -5.22550382E-01  7.91707899E+00
  8    8    8      Cl   17  --   2.29730111E+02  1.74600801E+01 -1.05789783E+00  7.92280778E+00
  9    9    9      Cl   17  --   2.35112252E+02  1.83854805E+01  3.12531866E-01  7.92446240E+00
  10   10   10     Cl   17  --   2.27383222E+02  1.97568556E+01  1.80440231E+00  7.91629054E+00
  11   11   11     Cl   17  --   2.32847436E+02  1.80248381E+01 -4.52900800E-01  7.92404330E+00
  12   12   12     Cl   17  --   2.35010944E+02  1.78418017E+01 -9.97240750E-01  7.92842186E+00
  13   13   13     Ge   32  --   3.42773350E+02  3.52496787E+01 -3.15808084E-02  1.64158569E+01
  14   14   14     Ge   32  --   3.47306585E+02  3.29166344E+01  2.43725131E-01  1.64289371E+01
  15   15   15     Ge   32  --   3.42425246E+02  3.43022824E+01 -2.89433329E+00  1.64122028E+01
  16   16   16     Ge   32  --   3.44390031E+02  3.40950259E+01  1.61806959E+00  1.64257740E+01
  17   17   17     Ge   32  --   3.41350805E+02  3.33889791E+01 -3.52060362E-01  1.64175377E+01
  18   18   18     Ge   32  --   3.40716452E+02  3.50935466E+01 -2.25802076E+00  1.64202245E+01
  19   19   19     Ge   32  --   3.40885007E+02  3.52306018E+01 -1.33446904E+00  1.64206163E+01
  20   20   20     Ge   32  --   3.41479466E+02  3.29676802E+01  2.83826539E-01  1.64181778E+01
  21   21   21     Ge   32  --   3.44272123E+02  3.64830662E+01  7.84269334E-01  1.64255923E+01
  22   22   22     Ge   32  --   3.42295261E+02  3.36628713E+01 -1.36930826E+00  1.64121115E+01
  23   23   23     Ge   32  --   3.46967054E+02  3.56241238E+01 -3.70656945E+00  1.64278620E+01
  24   24   24     Ge   32  --   3.42769176E+02  3.32617600E+01  2.72983670E+00  1.64160624E+01
  25   25   25     Sr   38  --   1.44899367E+02  3.51672900E+01  1.69470122E-01  8.70317869E+00
  26   26   26     Sr   38  --   1.45339532E+02  3.67900898E+01  1.71071908E+00  8.70359851E+00
  27   27   27     Sr   38  --   1.47419931E+02  3.57963734E+01  1.73787106E+00  8.69314646E+00
  28   28   28     Sr   38  --   1.43251488E+02  3.53752987E+01 -7.13845325E-01  8.68267999E+00
  29   29   29     Sr   38  --   1.51669847E+02  3.54966489E+01  8.15887688E-02  8.67656894E+00
  30   30   30     Sr   38  --   1.51718647E+02  3.54418309E+01 -1.79306342E-01  8.65972615E+00
  31   31   31     Sr   38  --   1.52410802E+02  3.73111299E+01 -1.54266050E-01  8.66120720E+00
  32   32   32     Sr   38  --   1.52181308E+02  3.52020082E+01  4.69043419E-01  8.67277622E+00
  33   33   33     Sr   38  --   1.54764858E+02  3.52915243E+01  8.12993854E-02  8.57460031E+00
  34   34   34     Sr   38  --   1.59024084E+02  3.57074663E+01 -9.61464742E-02  8.59113952E+00
  35   35   35     Sr   38  --   1.44740239E+02  3.68445804E+01 -8.87290387E-01  8.70919424E+00
  36   36   36     Sr   38  --   1.41910047E+02  3.51833439E+01  1.25533779E-01  8.68807157E+00
  37   37   37     Sr   38  --   1.41864440E+02  3.57611989E+01  1.52598127E+00  8.68786598E+00
  38   38   38     Sr   38  --   1.44776906E+02  3.51419262E+01  6.67653484E-02  8.70925731E+00
  39   39   39     Sr   38  --   1.50968238E+02  3.51203359E+01 -2.00348834E-02  8.67522190E+00
  40   40   40     Sr   38  --   1.51540171E+02  3.58326127E+01  4.81997609E-01  8.67125349E+00
  41   41   41     Sr   38  --   1.51012211E+02  3.50661285E+01  7.35573414E-02  8.67496490E+00
  42   42   42     Sr   38  --   1.51496817E+02  3.51090115E+01 -1.15566156E-01  8.67068794E+00
  43   43   43     Sr   38  --   1.56451550E+02  4.04686894E+01 -6.69538309E-01  8.58245073E+00
  44   44   44     Sr   38  --   1.56026848E+02  3.54288445E+01 -5.92595270E-01  8.57757135E+00
  45   45   45     Sr   38  --   1.43164954E+02  3.74138893E+01 -1.09733482E+00  8.68258232E+00
  46   46   46     Sr   38  --   1.47661673E+02  3.51507660E+01  1.02642609E+00  8.69468019E+00
  47   47   47     Sr   38  --   1.45286959E+02  3.56208328E+01  2.54395229E+00  8.70460285E+00
  48   48   48     Sr   38  --   1.45156629E+02  3.51137156E+01  8.07496875E-01  8.70347744E+00
  49   49   49     Sr   38  --   1.52299128E+02  3.51067817E+01  2.09059826E-01  8.66099274E+00
  50   50   50     Sr   38  --   1.52244243E+02  3.51241648E+01  3.98488074E-01  8.67189302E+00
  51   51   51     Sr   38  --   1.51772978E+02  3.70059327E+01  4.88993605E-01  8.67684226E+00
  52   52   52     Sr   38  --   1.51762442E+02  3.63075480E+01 -9.34884314E-01  8.65985837E+00
  53   53   53     Sr   38  --   1.56320486E+02  3.57363757E+01  2.56649709E-01  8.58185229E+00
  54   54   54     Sr   38  --   1.58907856E+02  3.56217724E+01  5.95567354E-02  8.59140190E+00
------------------------------------------------------------------------------------------------
  Sum                            1.13834943E+04  1.70462066E+03 -1.72444004E-12  5.51999998E+02
```

critic2 took 23.7 s, reading the grids included, with 16 threads (AMD EPYC).

The basins hold 552.000 of the cell's 552 valence electrons, and fill 1686.86 of its 1686.86 Å³. An atom's charge is the valence count that the calculation gives it, less the electrons N in its basin. Its radius is that of a sphere of the basin's volume.

| Site | Atoms | Fractional position | Valence | N | Charge (e) | Volume (Å³) | Radius (Å) |
| --- | --- | --- | --- | --- | --- | --- | --- |
| Sr1 | 1 | 0.337 0.825 0.947 | 10 | 8.703 | +1.297 | 21.47 | 1.72 |
| Sr2 | 1 | 0.481 0.618 0.095 | 10 | 8.704 | +1.296 | 21.54 | 1.73 |
| Sr3 | 1 | 0.176 0.702 0.571 | 10 | 8.693 | +1.307 | 21.85 | 1.73 |
| Sr4 | 1 | 0.323 0.496 0.716 | 10 | 8.683 | +1.317 | 21.23 | 1.72 |
| Sr5 | 1 | 0.172 0.480 0.904 | 10 | 8.677 | +1.323 | 22.48 | 1.75 |
| Sr6 | 1 | 0.902 0.461 0.644 | 10 | 8.660 | +1.340 | 22.48 | 1.75 |
| Sr7 | 1 | 0.495 0.840 0.764 | 10 | 8.661 | +1.339 | 22.58 | 1.75 |
| Sr8 | 1 | 0.750 0.859 0.023 | 10 | 8.673 | +1.327 | 22.55 | 1.75 |
| Sr9 | 1 | 0.158 0.826 0.165 | 10 | 8.575 | +1.425 | 22.93 | 1.76 |
| Sr10 | 1 | 0.834 0.648 0.841 | 10 | 8.591 | +1.409 | 23.56 | 1.78 |
| Sr11 | 1 | 0.668 0.490 0.280 | 10 | 8.709 | +1.291 | 21.45 | 1.72 |
| Sr12 | 1 | 0.808 0.284 0.431 | 10 | 8.688 | +1.312 | 21.03 | 1.71 |
| Sr13 | 1 | 0.510 0.367 0.901 | 10 | 8.688 | +1.312 | 21.02 | 1.71 |
| Sr14 | 1 | 0.650 0.161 0.052 | 10 | 8.709 | +1.291 | 21.45 | 1.72 |
| Sr15 | 1 | 0.496 0.147 0.235 | 10 | 8.675 | +1.325 | 22.37 | 1.75 |
| Sr16 | 1 | 0.238 0.127 0.975 | 10 | 8.671 | +1.329 | 22.46 | 1.75 |
| Sr17 | 1 | 0.821 0.503 0.098 | 10 | 8.675 | +1.325 | 22.38 | 1.75 |
| Sr18 | 1 | 0.079 0.524 0.357 | 10 | 8.671 | +1.329 | 22.45 | 1.75 |
| Sr19 | 1 | 0.485 0.489 0.492 | 10 | 8.582 | +1.418 | 23.18 | 1.77 |
| Sr20 | 1 | 0.159 0.325 0.166 | 10 | 8.578 | +1.422 | 23.12 | 1.77 |
| Sr21 | 1 | 0.995 0.155 0.616 | 10 | 8.683 | +1.317 | 21.21 | 1.72 |
| Sr22 | 1 | 0.142 0.949 0.761 | 10 | 8.695 | +1.305 | 21.88 | 1.74 |
| Sr23 | 1 | 0.836 0.032 0.238 | 10 | 8.705 | +1.295 | 21.53 | 1.73 |
| Sr24 | 1 | 0.981 0.826 0.385 | 10 | 8.704 | +1.296 | 21.51 | 1.73 |
| Sr25 | 1 | 0.823 0.811 0.569 | 10 | 8.661 | +1.339 | 22.57 | 1.75 |
| Sr26 | 1 | 0.567 0.791 0.309 | 10 | 8.672 | +1.328 | 22.56 | 1.75 |
| Sr27 | 1 | 0.145 0.170 0.428 | 10 | 8.677 | +1.323 | 22.49 | 1.75 |
| Sr28 | 1 | 0.415 0.190 0.689 | 10 | 8.660 | +1.340 | 22.49 | 1.75 |
| Sr29 | 1 | 0.832 0.161 0.840 | 10 | 8.582 | +1.418 | 23.16 | 1.77 |
| Sr30 | 1 | 0.484 0.003 0.491 | 10 | 8.591 | +1.409 | 23.55 | 1.78 |
| Ge1 | 1 | 0.165 0.248 0.800 | 14 | 16.416 | -2.416 | 50.79 | 2.30 |
| Ge2 | 1 | 0.130 0.674 0.764 | 14 | 16.429 | -2.429 | 51.47 | 2.31 |
| Ge3 | 1 | 0.530 0.646 0.904 | 14 | 16.412 | -2.412 | 50.74 | 2.30 |
| Ge4 | 1 | 0.491 0.071 0.865 | 14 | 16.426 | -2.426 | 51.03 | 2.30 |
| Ge5 | 1 | 0.495 0.914 0.134 | 14 | 16.418 | -2.418 | 50.58 | 2.29 |
| Ge6 | 1 | 0.459 0.341 0.095 | 14 | 16.420 | -2.420 | 50.49 | 2.29 |
| Ge7 | 1 | 0.859 0.310 0.237 | 14 | 16.421 | -2.421 | 50.51 | 2.29 |
| Ge8 | 1 | 0.822 0.736 0.199 | 14 | 16.418 | -2.418 | 50.60 | 2.29 |
| Ge9 | 1 | 0.826 0.579 0.467 | 14 | 16.426 | -2.426 | 51.02 | 2.30 |
| Ge10 | 1 | 0.787 0.005 0.429 | 14 | 16.412 | -2.412 | 50.72 | 2.30 |
| Ge11 | 1 | 0.188 0.977 0.568 | 14 | 16.428 | -2.428 | 51.42 | 2.31 |
| Ge12 | 1 | 0.152 0.402 0.532 | 14 | 16.416 | -2.416 | 50.79 | 2.30 |
| Cl1 | 1 | 0.148 0.584 0.076 | 7 | 7.924 | -0.924 | 34.50 | 2.02 |
| Cl2 | 1 | 0.039 0.862 0.964 | 7 | 7.928 | -0.928 | 34.72 | 2.02 |
| Cl3 | 1 | 0.506 0.708 0.604 | 7 | 7.924 | -0.924 | 34.80 | 2.03 |
| Cl4 | 1 | 0.623 0.445 0.721 | 7 | 7.916 | -0.916 | 33.69 | 2.00 |
| Cl5 | 1 | 0.472 0.247 0.405 | 7 | 7.917 | -0.917 | 33.25 | 1.99 |
| Cl6 | 1 | 0.370 0.525 0.300 | 7 | 7.923 | -0.923 | 34.07 | 2.01 |
| Cl7 | 1 | 0.845 0.403 0.928 | 7 | 7.917 | -0.917 | 33.21 | 1.99 |
| Cl8 | 1 | 0.947 0.125 0.032 | 7 | 7.923 | -0.923 | 34.04 | 2.01 |
| Cl9 | 1 | 0.812 0.943 0.729 | 7 | 7.925 | -0.925 | 34.84 | 2.03 |
| Cl10 | 1 | 0.695 0.206 0.612 | 7 | 7.916 | -0.916 | 33.69 | 2.00 |
| Cl11 | 1 | 0.169 0.068 0.255 | 7 | 7.924 | -0.924 | 34.50 | 2.02 |
| Cl12 | 1 | 0.280 0.788 0.370 | 7 | 7.928 | -0.928 | 34.83 | 2.03 |

For an error bar the charges were found again in r²SCAN with lighter settings: 500 eV, a 2×1×1 mesh, a grid of 120×144×192 points and no rVV10.

```
* Integrated atomic properties
# Integrable properties 1 to 4
# Id   cp   ncp   Name  Z   mult     Volume            Pop             Lap          electrons
  1    1    1      Cl   17  --   2.32599434E+02  1.78119999E+01 -6.31352519E-02  7.92090312E+00
  2    2    2      Cl   17  --   2.33984996E+02  1.77615881E+01 -1.71020988E+00  7.92348152E+00
  3    3    3      Cl   17  --   2.34775891E+02  1.90052585E+01 -5.25602270E-01  7.92192885E+00
  4    4    4      Cl   17  --   2.27139375E+02  1.75349486E+01  1.04402786E+00  7.91320489E+00
  5    5    5      Cl   17  --   2.24179337E+02  1.73916295E+01 -1.72392606E+00  7.91497991E+00
  6    6    6      Cl   17  --   2.29610078E+02  1.70783122E+01 -7.34235731E-01  7.91880157E+00
  7    7    7      Cl   17  --   2.23951706E+02  1.79894314E+01 -1.36823537E+00  7.91463444E+00
  8    8    8      Cl   17  --   2.29431014E+02  1.81374619E+01 -7.55025538E+00  7.91854056E+00
  9    9    9      Cl   17  --   2.35035114E+02  1.76705445E+01 -1.33965497E+00  7.92216434E+00
  10   10   10     Cl   17  --   2.27172557E+02  1.70622877E+01 -4.94659706E-01  7.91331094E+00
  11   11   11     Cl   17  --   2.32645165E+02  1.81291032E+01 -2.79543809E-01  7.92114824E+00
  12   12   12     Cl   17  --   2.34679871E+02  1.74707472E+01 -1.43509650E+00  7.92396875E+00
  13   13   13     Ge   32  --   3.42903504E+02  3.40471774E+01 -7.14521544E-01  1.64240330E+01
  14   14   14     Ge   32  --   3.47474008E+02  3.32401021E+01  1.19217626E+00  1.64394998E+01
  15   15   15     Ge   32  --   3.42505832E+02  3.28801599E+01  4.03776450E+00  1.64227806E+01
  16   16   16     Ge   32  --   3.44429477E+02  3.57832297E+01  1.83068486E+00  1.64339247E+01
  17   17   17     Ge   32  --   3.41490853E+02  3.28496188E+01  1.30240455E+00  1.64257984E+01
  18   18   18     Ge   32  --   3.40917510E+02  3.49596378E+01 -3.56639635E+00  1.64315345E+01
  19   19   19     Ge   32  --   3.41078626E+02  3.28283309E+01  3.94603263E+00  1.64319231E+01
  20   20   20     Ge   32  --   3.41618633E+02  3.45267660E+01  3.66103369E-01  1.64265028E+01
  21   21   21     Ge   32  --   3.44311257E+02  3.29168671E+01 -4.95302224E+00  1.64336495E+01
  22   22   22     Ge   32  --   3.42384100E+02  3.28228726E+01  5.31736308E-01  1.64227527E+01
  23   23   23     Ge   32  --   3.47145901E+02  3.31614226E+01  2.51960478E+00  1.64384268E+01
  24   24   24     Ge   32  --   3.42895152E+02  3.49622247E+01 -1.36354632E+00  1.64242215E+01
  25   25   25     Sr   38  --   1.44958302E+02  3.51658561E+01  9.52873896E-01  8.70336851E+00
  26   26   26     Sr   38  --   1.44876415E+02  3.55954395E+01 -1.84416187E+00  8.69345109E+00
  27   27   27     Sr   38  --   1.46918334E+02  3.53701597E+01  4.15278598E-01  8.68293906E+00
  28   28   28     Sr   38  --   1.43293755E+02  3.49412210E+01  5.04640435E-01  8.68249897E+00
  29   29   29     Sr   38  --   1.51549397E+02  3.50061763E+01 -6.99494752E-02  8.67477677E+00
  30   30   30     Sr   38  --   1.51851705E+02  3.49260978E+01 -3.24562599E-01  8.65877488E+00
  31   31   31     Sr   38  --   1.52316652E+02  3.50009905E+01 -2.53002952E-01  8.66021296E+00
  32   32   32     Sr   38  --   1.52351796E+02  3.50104688E+01 -4.73002000E-01  8.67207515E+00
  33   33   33     Sr   38  --   1.55345336E+02  3.81481900E+01 -1.41955485E+00  8.57449556E+00
  34   34   34     Sr   38  --   1.59590273E+02  3.49628141E+01 -7.18229626E-01  8.59143968E+00
  35   35   35     Sr   38  --   1.44795665E+02  3.51955508E+01  7.81428343E-01  8.70934212E+00
  36   36   36     Sr   38  --   1.41435556E+02  4.29531135E+01  1.91388721E+00  8.67754512E+00
  37   37   37     Sr   38  --   1.41390051E+02  3.92907041E+01 -3.72617425E+00  8.67733630E+00
  38   38   38     Sr   38  --   1.44826787E+02  5.58321771E+01  1.31236774E+01  8.70935616E+00
  39   39   39     Sr   38  --   1.50861080E+02  3.52786545E+01  1.98147151E-01  8.67349376E+00
  40   40   40     Sr   38  --   1.51696046E+02  3.50262423E+01  9.45122452E-01  8.67042812E+00
  41   41   41     Sr   38  --   1.50904205E+02  3.50268368E+01 -5.44784435E-01  8.67323024E+00
  42   42   42     Sr   38  --   1.51655502E+02  3.49050343E+01  4.68439685E-01  8.66982654E+00
  43   43   43     Sr   38  --   1.57028897E+02  3.48375996E+01 -2.20271237E-01  8.58218808E+00
  44   44   44     Sr   38  --   1.56554768E+02  3.85908879E+01 -1.45590546E+00  8.57768106E+00
  45   45   45     Sr   38  --   1.43209432E+02  3.51037814E+01  1.27053012E+00  8.68242768E+00
  46   46   46     Sr   38  --   1.47155027E+02  3.55008011E+01  1.39995335E+00  8.68444730E+00
  47   47   47     Sr   38  --   1.44825330E+02  3.49733170E+01 -3.01308514E-01  8.69447436E+00
  48   48   48     Sr   38  --   1.45209057E+02  3.84792799E+01  1.68301422E+00  8.70363910E+00
  49   49   49     Sr   38  --   1.52201606E+02  3.58118870E+01 -4.84781624E-01  8.65998892E+00
  50   50   50     Sr   38  --   1.52417569E+02  3.55544179E+01  8.61898447E-01  8.67123443E+00
  51   51   51     Sr   38  --   1.51657368E+02  3.50099056E+01  1.35766857E-01  8.67508895E+00
  52   52   52     Sr   38  --   1.51892232E+02  3.53822044E+01 -4.90079703E-01  8.65888016E+00
  53   53   53     Sr   38  --   1.56896107E+02  3.55368531E+01 -6.87533854E-01  8.58157692E+00
  54   54   54     Sr   38  --   1.59470671E+02  3.49528292E+01 -5.89849401E-01  8.59166313E+00
------------------------------------------------------------------------------------------------
  Sum                            1.13834943E+04  1.71539121E+03 -7.94764254E-12  5.51999996E+02
```

critic2 took 17.4 s, reading the grids included, with 16 threads (Intel(R) Xeon(R) Processor).

Then they were found with those settings in the hybrid HSE06.

```
       N       E                     dE             d eps       ncg     rms          rms(c)
DAV:   1    -0.368001950782E+03   -0.36800E+03   -0.10563E+01  1496   0.954E+00    0.296E+01
DAV:   2    -0.368127914175E+03   -0.12596E+00   -0.94189E-01  1936   0.243E+00    0.436E+01
DAV:   3    -0.368104778572E+03    0.23136E-01   -0.76730E-02  2000   0.632E-01    0.381E+01
DAV:   4    -0.368094852750E+03    0.99258E-02   -0.24465E-02  1336   0.345E-01    0.289E+01
DAV:   5    -0.368093157427E+03    0.16953E-02   -0.13579E-02  1264   0.284E-01    0.218E+01
DAV:   6    -0.368093053451E+03    0.10398E-03   -0.37881E-03  1032   0.203E-01    0.164E+01
DAV:   7    -0.368093058781E+03   -0.53300E-05   -0.13022E-03   840   0.159E-01    0.123E+01
DAV:   8    -0.368093105889E+03   -0.47108E-04   -0.89823E-04   816   0.131E-01    0.923E+00
DAV:   9    -0.368093179064E+03   -0.73174E-04   -0.65057E-04   816   0.103E-01    0.693E+00
DAV:  10    -0.368093246985E+03   -0.67921E-04   -0.44282E-04   816   0.937E-02    0.521E+00
DAV:  11    -0.368093297247E+03   -0.50263E-04   -0.29484E-04   768   0.760E-02    0.390E+00
DAV:  12    -0.368093337146E+03   -0.39899E-04   -0.21290E-04   768   0.601E-02    0.293E+00
DAV:  13    -0.368093364454E+03   -0.27308E-04   -0.12786E-04   768   0.481E-02    0.220E+00
DAV:  14    -0.368093383972E+03   -0.19518E-04   -0.88131E-05   768   0.373E-02
   1 F= -.36809338E+03 E0= -.36809338E+03  d E =-.107907E-24
```

```
* Integrated atomic properties
# Integrable properties 1 to 4
# Id   cp   ncp   Name  Z   mult     Volume            Pop             Lap          electrons
  1    1    1      Cl   17  --   2.32196874E+02  1.78125421E+01 -2.75419471E-01  7.92181188E+00
  2    2    2      Cl   17  --   2.33530331E+02  1.77618570E+01 -1.79924241E+00  7.92419800E+00
  3    3    3      Cl   17  --   2.34321340E+02  1.90052111E+01 -5.90688767E-01  7.92233164E+00
  4    4    4      Cl   17  --   2.26674023E+02  1.75352995E+01  1.04973127E+00  7.91382657E+00
  5    5    5      Cl   17  --   2.23735614E+02  1.73916677E+01 -1.64932936E+00  7.91527337E+00
  6    6    6      Cl   17  --   2.29172008E+02  1.70785646E+01 -7.29816059E-01  7.91942926E+00
  7    7    7      Cl   17  --   2.23509878E+02  1.79894605E+01 -1.37265007E+00  7.91494691E+00
  8    8    8      Cl   17  --   2.28993732E+02  1.81376968E+01 -8.26460636E+00  7.91914918E+00
  9    9    9      Cl   17  --   2.34581423E+02  1.76705069E+01 -1.39579988E+00  7.92257142E+00
  10   10   10     Cl   17  --   2.26705895E+02  1.70626431E+01 -4.19352573E-01  7.91391756E+00
  11   11   11     Cl   17  --   2.32243510E+02  1.81296423E+01 -3.31517820E-01  7.92205291E+00
  12   12   12     Cl   17  --   2.34226441E+02  1.74710629E+01 -1.54698751E+00  7.92472423E+00
  13   13   13     Ge   32  --   3.42078666E+02  3.40213015E+01 -5.43410719E-01  1.63976651E+01
  14   14   14     Ge   32  --   3.46539517E+02  3.32129694E+01  1.02680171E+00  1.64119317E+01
  15   15   15     Ge   32  --   3.41718619E+02  3.28545012E+01  4.78042874E+00  1.63966679E+01
  16   16   16     Ge   32  --   3.43652108E+02  3.57573314E+01  2.11629697E+00  1.64074870E+01
  17   17   17     Ge   32  --   3.40703904E+02  3.28236122E+01  1.74745684E+00  1.63993025E+01
  18   18   18     Ge   32  --   3.40134231E+02  3.49334456E+01 -1.62979893E+00  1.64047750E+01
  19   19   19     Ge   32  --   3.40295182E+02  3.28021139E+01  4.48131924E+00  1.64051847E+01
  20   20   20     Ge   32  --   3.40829280E+02  3.45007141E+01  9.20938529E-01  1.63999211E+01
  21   21   21     Ge   32  --   3.43536675E+02  3.28910216E+01 -4.60408693E+00  1.64072984E+01
  22   22   22     Ge   32  --   3.41594175E+02  3.27971890E+01 -3.92294572E-01  1.63966056E+01
  23   23   23     Ge   32  --   3.46205161E+02  3.31342811E+01  2.30731671E+00  1.64108568E+01
  24   24   24     Ge   32  --   3.42070804E+02  3.49362659E+01 -1.04675808E+00  1.63977593E+01
  25   25   25     Sr   38  --   1.45418063E+02  3.51787463E+01  1.02263385E+00  8.71634440E+00
  26   26   26     Sr   38  --   1.45295873E+02  3.56077275E+01 -1.91317396E+00  8.70584873E+00
  27   27   27     Sr   38  --   1.47378236E+02  3.53823869E+01  4.87130980E-01  8.69525332E+00
  28   28   28     Sr   38  --   1.43741853E+02  3.49534506E+01  5.20132425E-01  8.69480486E+00
  29   29   29     Sr   38  --   1.51930619E+02  3.50148828E+01 -1.10555372E-01  8.68361244E+00
  30   30   30     Sr   38  --   1.52265359E+02  3.49351091E+01 -3.77785478E-01  8.66789078E+00
  31   31   31     Sr   38  --   1.52754252E+02  3.50098026E+01 -2.35879447E-01  8.66911357E+00
  32   32   32     Sr   38  --   1.52720301E+02  3.50188287E+01 -5.39463975E-01  8.68053287E+00
  33   33   33     Sr   38  --   1.56139250E+02  3.81577759E+01 -1.70952952E+00  8.58390507E+00
  34   34   34     Sr   38  --   1.60506259E+02  3.49727830E+01 -9.68441032E-01  8.60126397E+00
  35   35   35     Sr   38  --   1.45257726E+02  3.52082826E+01  9.15117856E-01  8.72215125E+00
  36   36   36     Sr   38  --   1.41839885E+02  4.29650960E+01  3.03801022E+00  8.68963348E+00
  37   37   37     Sr   38  --   1.41794214E+02  3.93027023E+01 -4.77882526E+00  8.68942176E+00
  38   38   38     Sr   38  --   1.45288682E+02  5.58449243E+01  1.25936658E+01  8.72216033E+00
  39   39   39     Sr   38  --   1.51229509E+02  3.52870238E+01 -3.41177727E-02  8.68199248E+00
  40   40   40     Sr   38  --   1.52065006E+02  3.50348879E+01  8.46391445E-01  8.67918868E+00
  41   41   41     Sr   38  --   1.51273971E+02  3.50352317E+01 -6.96344477E-01  8.68174515E+00
  42   42   42     Sr   38  --   1.52025375E+02  3.49137034E+01  4.30886570E-01  8.67861005E+00
  43   43   43     Sr   38  --   1.57864247E+02  3.48472047E+01 -3.89511026E-01  8.59163793E+00
  44   44   44     Sr   38  --   1.57388153E+02  3.86005499E+01 -2.21323182E+00  8.58720168E+00
  45   45   45     Sr   38  --   1.43656053E+02  3.51159981E+01  1.23623512E+00  8.69472630E+00
  46   46   46     Sr   38  --   1.47616424E+02  3.55130781E+01  1.68858438E+00  8.69680925E+00
  47   47   47     Sr   38  --   1.45245760E+02  3.49856391E+01 -4.64740124E-01  8.70689838E+00
  48   48   48     Sr   38  --   1.45669822E+02  3.84921752E+01  1.63223637E+00  8.71663127E+00
  49   49   49     Sr   38  --   1.52637019E+02  3.58206965E+01 -3.52510458E-01  8.66889690E+00
  50   50   50     Sr   38  --   1.52786756E+02  3.55627445E+01  7.24345588E-01  8.67966593E+00
  51   51   51     Sr   38  --   1.52038750E+02  3.50186050E+01  3.80615606E-02  8.68392284E+00
  52   52   52     Sr   38  --   1.52304246E+02  3.53911701E+01 -4.99672021E-01  8.66795069E+00
  53   53   53     Sr   38  --   1.57727347E+02  3.55464097E+01 -8.74709684E-01  8.59099548E+00
  54   54   54     Sr   38  --   1.60385916E+02  3.49627999E+01 -8.53471253E-01  8.60149770E+00
------------------------------------------------------------------------------------------------
  Sum                            1.13834943E+04  1.71539132E+03  2.29705144E-13  5.51999996E+02
```

The error bar is the root of the sum of the squares of the two changes in each element's mean. It covers the settings and the choice between these two functionals, and not the choice of how to divide space.

| Element | First run (e) | Lighter settings (e) | HSE06 (e) | ± |
| --- | --- | --- | --- | --- |
| Sr | +1.337 | +1.339 | +1.329 | 0.011 |
| Ge | -2.420 | -2.430 | -2.403 | 0.028 |
| Cl | -0.922 | -0.919 | -0.920 | 0.003 |

Hirshfeld's rule divides space otherwise. It shares the density at each point among the atoms in proportion to their free, neutral densities, and usually gives smaller charges. Here it was applied to the smooth valence density of the first run.

```
* Integrated atomic properties
# Integrable properties 1 to 4
# Id   cp   ncp   Name  Z   mult     Volume            Pop             Lap          electrons
  1    1    1      Cl   17  --   1.44205738E+02  1.70460351E+01 -1.90452760E+00  7.07821245E+00
  2    2    2      Cl   17  --   1.44161194E+02  1.66393161E+01 -1.91071409E+00  7.07471555E+00
  3    3    3      Cl   17  --   1.44808023E+02  1.69757861E+01 -1.89536489E+00  7.08137648E+00
  4    4    4      Cl   17  --   1.43048502E+02  1.78626432E+01 -1.90871386E+00  7.07909384E+00
  5    5    5      Cl   17  --   1.41446409E+02  1.70611187E+01 -1.92166713E+00  7.06963936E+00
  6    6    6      Cl   17  --   1.43166377E+02  1.68998644E+01 -1.91880634E+00  7.07235200E+00
  7    7    7      Cl   17  --   1.41405553E+02  1.66798497E+01 -1.91175084E+00  7.06979692E+00
  8    8    8      Cl   17  --   1.43126076E+02  1.66029328E+01 -1.91082029E+00  7.07254137E+00
  9    9    9      Cl   17  --   1.44853457E+02  1.75356532E+01 -1.90401464E+00  7.08146558E+00
  10   10   10     Cl   17  --   1.43041894E+02  1.89125777E+01 -1.92497568E+00  7.07890119E+00
  11   11   11     Cl   17  --   1.44182331E+02  1.71718236E+01 -1.90791147E+00  7.07774595E+00
  12   12   12     Cl   17  --   1.44395485E+02  1.69821680E+01 -1.91654535E+00  7.07555402E+00
  13   13   13     Ge   32  --   1.75765366E+02  3.32473057E+01 -1.41148775E+00  1.43873363E+01
  14   14   14     Ge   32  --   1.76335010E+02  3.09002502E+01 -1.39470183E+00  1.43865415E+01
  15   15   15     Ge   32  --   1.75547342E+02  3.23019992E+01 -1.40723077E+00  1.43855750E+01
  16   16   16     Ge   32  --   1.75988757E+02  3.20825599E+01 -1.40895827E+00  1.43871682E+01
  17   17   17     Ge   32  --   1.75478247E+02  3.13855169E+01 -1.40077826E+00  1.43876792E+01
  18   18   18     Ge   32  --   1.75404373E+02  3.30868918E+01 -1.41962624E+00  1.43872692E+01
  19   19   19     Ge   32  --   1.75431394E+02  3.32235583E+01 -1.42210541E+00  1.43872786E+01
  20   20   20     Ge   32  --   1.75487364E+02  3.09634395E+01 -1.39774843E+00  1.43875462E+01
  21   21   21     Ge   32  --   1.75943933E+02  3.44708574E+01 -1.42980306E+00  1.43872207E+01
  22   22   22     Ge   32  --   1.75509576E+02  3.16625659E+01 -1.39982373E+00  1.43854548E+01
  23   23   23     Ge   32  --   1.76234317E+02  3.36087897E+01 -1.41929538E+00  1.43864881E+01
  24   24   24     Ge   32  --   1.75761030E+02  3.12589400E+01 -1.39266044E+00  1.43871016E+01
  25   25   25     Sr   38  --   2.36190014E+02  3.63145011E+01  1.18646404E+00  9.86112432E+00
  26   26   26     Sr   38  --   2.36662799E+02  3.79334023E+01  1.19146675E+00  9.85751260E+00
  27   27   27     Sr   38  --   2.41892988E+02  3.69381013E+01  1.19163326E+00  9.84485443E+00
  28   28   28     Sr   38  --   2.36477124E+02  3.65374752E+01  1.26263053E+00  9.85455669E+00
  29   29   29     Sr   38  --   2.52550820E+02  3.66292118E+01  1.30179727E+00  9.81648666E+00
  30   30   30     Sr   38  --   2.57350373E+02  3.65859729E+01  1.32755468E+00  9.81067467E+00
  31   31   31     Sr   38  --   2.60165176E+02  3.84523552E+01  1.31555112E+00  9.80922147E+00
  32   32   32     Sr   38  --   2.55394821E+02  3.63352471E+01  1.29294996E+00  9.81308891E+00
  33   33   33     Sr   38  --   2.74865890E+02  3.64478276E+01  1.60623983E+00  9.73525166E+00
  34   34   34     Sr   38  --   2.77177550E+02  3.68452072E+01  1.55907876E+00  9.73306746E+00
  35   35   35     Sr   38  --   2.34686377E+02  3.79858095E+01  1.19018507E+00  9.86101288E+00
  36   36   36     Sr   38  --   2.31795422E+02  3.63456463E+01  1.26595885E+00  9.86013098E+00
  37   37   37     Sr   38  --   2.31765782E+02  3.69239315E+01  1.26467493E+00  9.86034079E+00
  38   38   38     Sr   38  --   2.34723618E+02  3.62829221E+01  1.18554325E+00  9.86083326E+00
  39   39   39     Sr   38  --   2.52045081E+02  3.62551644E+01  1.31556755E+00  9.81716548E+00
  40   40   40     Sr   38  --   2.53885357E+02  3.69688505E+01  1.30859882E+00  9.81466355E+00
  41   41   41     Sr   38  --   2.52131344E+02  3.62009718E+01  1.31352456E+00  9.81691861E+00
  42   42   42     Sr   38  --   2.54053015E+02  3.62458529E+01  1.31172366E+00  9.81468131E+00
  43   43   43     Sr   38  --   2.75100796E+02  4.16176275E+01  1.59134086E+00  9.73550388E+00
  44   44   44     Sr   38  --   2.74298981E+02  3.65793436E+01  1.61419008E+00  9.73221430E+00
  45   45   45     Sr   38  --   2.36346738E+02  3.85764908E+01  1.27091822E+00  9.85489014E+00
  46   46   46     Sr   38  --   2.42225959E+02  3.62912769E+01  1.18535349E+00  9.84525602E+00
  47   47   47     Sr   38  --   2.36411824E+02  3.67639953E+01  1.19057965E+00  9.85839746E+00
  48   48   48     Sr   38  --   2.36715426E+02  3.62598574E+01  1.18872027E+00  9.86038230E+00
  49   49   49     Sr   38  --   2.60002920E+02  3.62484073E+01  1.32068905E+00  9.80942090E+00
  50   50   50     Sr   38  --   2.55753085E+02  3.62576774E+01  1.29550104E+00  9.81244638E+00
  51   51   51     Sr   38  --   2.52663188E+02  3.81379268E+01  1.30102847E+00  9.81621863E+00
  52   52   52     Sr   38  --   2.57328856E+02  3.74512108E+01  1.33001907E+00  9.81028410E+00
  53   53   53     Sr   38  --   2.75094328E+02  3.68860734E+01  1.59310893E+00  9.73563817E+00
  54   54   54     Sr   38  --   2.77010909E+02  3.67598782E+01  1.56743968E+00  9.73370589E+00
------------------------------------------------------------------------------------------------
  Sum                            1.13834943E+04  1.70462066E+03 -6.95106195E-11  5.51999998E+02
```

critic2 took 40.4 s, reading the grids included, with 16 threads (AMD EPYC).

| Element | Valence | Mean N | Hirshfeld charge (e) | Bader charge (e) |
| --- | --- | --- | --- | --- |
| Sr | 10 | 9.815 | +0.185 | +1.337 |
| Ge | 14 | 14.387 | -0.387 | -2.420 |
| Cl | 7 | 7.076 | -0.076 | -0.922 |

The nominal charges are oxidation states that were assumed with the composition, and not calculated, so they need not be this structure's. Against them the mean Bader charges are Sr +1.34 for +2 (67%), Ge -2.42 for -4 (61%) and Cl -0.92 for -1 (92%).

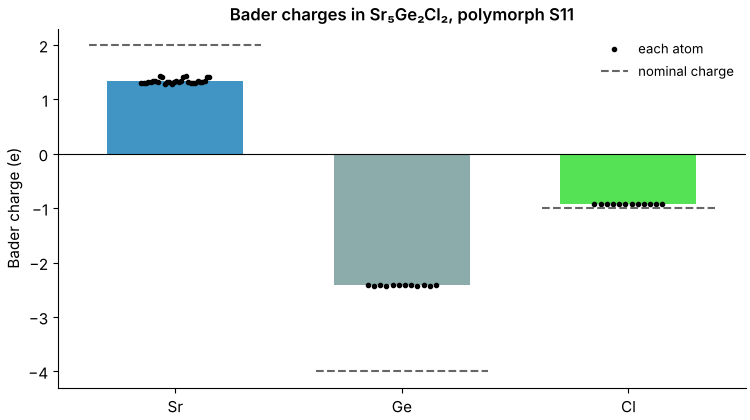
The Bader charge of each atom (dots) and each element's mean (bars), with the assumed nominal charges (dashed).

Neighbours are pairs with no third atom in the sphere that they span, and within 1.2 times either atom's nearest distance, with each distance scaled by the two covalent radii. A contact with under a fifth of the density of the densest one between the same elements is left out, as is one whose line dips twice. Along each pair's straight line the density of all electrons was interpolated, and its least value found. That lies close to the bond critical point of an unbent bond. It is low where closed shells touch, and higher where electrons are shared. Its place divides the distance into two radii.

| Pair | Distance (Å) | In the cell | Least density (e/Å³) | First radius (Å) | Second radius (Å) |
| --- | --- | --- | --- | --- | --- |
| Sr9–Ge5 | 3.143 | 1 | 0.153 | 1.48 | 1.67 |
| Sr9–Ge8 | 3.143 | 1 | 0.153 | 1.48 | 1.67 |
| Sr8–Ge3 | 3.147 | 1 | 0.156 | 1.48 | 1.67 |
| Sr30–Ge11 | 3.149 | 1 | 0.151 | 1.48 | 1.67 |
| Sr10–Ge2 | 3.150 | 1 | 0.151 | 1.48 | 1.67 |
| Sr26–Ge10 | 3.150 | 1 | 0.155 | 1.48 | 1.67 |
| Sr19–Ge12 | 3.152 | 1 | 0.151 | 1.48 | 1.67 |
| Sr5–Ge1 | 3.154 | 1 | 0.154 | 1.48 | 1.67 |
| Sr19–Ge9 | 3.154 | 1 | 0.150 | 1.48 | 1.67 |
| Sr29–Ge4 | 3.154 | 1 | 0.150 | 1.48 | 1.67 |
| Sr29–Ge1 | 3.154 | 1 | 0.151 | 1.48 | 1.67 |
| Sr27–Ge12 | 3.155 | 1 | 0.154 | 1.48 | 1.67 |
| Sr18–Ge7 | 3.156 | 1 | 0.153 | 1.48 | 1.67 |
| Sr20–Ge6 | 3.156 | 1 | 0.151 | 1.48 | 1.67 |
| Sr20–Ge7 | 3.156 | 1 | 0.151 | 1.48 | 1.67 |
| Sr16–Ge6 | 3.158 | 1 | 0.153 | 1.48 | 1.67 |
| Sr30–Ge10 | 3.159 | 1 | 0.150 | 1.48 | 1.67 |
| Sr10–Ge3 | 3.160 | 1 | 0.150 | 1.49 | 1.67 |
| Sr15–Ge5 | 3.160 | 1 | 0.153 | 1.49 | 1.67 |
| Sr17–Ge8 | 3.163 | 1 | 0.153 | 1.49 | 1.68 |
| Sr7–Ge4 | 3.166 | 1 | 0.151 | 1.49 | 1.68 |
| Sr25–Ge9 | 3.167 | 1 | 0.151 | 1.49 | 1.68 |
| Sr6–Ge2 | 3.178 | 1 | 0.149 | 1.49 | 1.68 |
| Sr28–Ge11 | 3.180 | 1 | 0.148 | 1.49 | 1.69 |
| Sr22–Ge2 | 3.182 | 1 | 0.145 | 1.50 | 1.69 |
| Sr3–Ge11 | 3.184 | 1 | 0.144 | 1.50 | 1.69 |
| Sr2–Ge6 | 3.188 | 1 | 0.144 | 1.50 | 1.69 |
| Sr23–Ge7 | 3.188 | 1 | 0.144 | 1.50 | 1.69 |
| Sr24–Ge8 | 3.191 | 1 | 0.144 | 1.50 | 1.69 |
| Sr11–Ge9 | 3.192 | 1 | 0.144 | 1.50 | 1.69 |
| Sr14–Ge4 | 3.193 | 1 | 0.144 | 1.50 | 1.69 |
| Sr4–Ge12 | 3.194 | 1 | 0.143 | 1.50 | 1.69 |
| Sr1–Ge5 | 3.196 | 1 | 0.143 | 1.50 | 1.69 |
| Sr21–Ge1 | 3.196 | 1 | 0.143 | 1.50 | 1.69 |
| Sr1–Ge4 | 3.206 | 1 | 0.143 | 1.47 | 1.73 |
| Sr24–Ge9 | 3.206 | 1 | 0.143 | 1.47 | 1.73 |
| Sr11–Ge8 | 3.209 | 1 | 0.143 | 1.48 | 1.73 |
| Sr14–Ge5 | 3.210 | 1 | 0.143 | 1.48 | 1.73 |
| Sr23–Ge10 | 3.210 | 1 | 0.143 | 1.48 | 1.73 |
| Sr2–Ge3 | 3.212 | 1 | 0.143 | 1.48 | 1.73 |
| Sr13–Ge3 | 3.214 | 1 | 0.141 | 1.51 | 1.70 |
| Sr12–Ge10 | 3.215 | 1 | 0.141 | 1.51 | 1.70 |
| Sr22–Ge11 | 3.236 | 1 | 0.139 | 1.49 | 1.75 |
| Sr3–Ge2 | 3.240 | 1 | 0.138 | 1.49 | 1.75 |
| Sr21–Ge12 | 3.243 | 1 | 0.136 | 1.49 | 1.75 |
| Sr4–Ge1 | 3.244 | 1 | 0.136 | 1.49 | 1.75 |
| Sr12–Ge7 | 3.260 | 1 | 0.133 | 1.50 | 1.76 |
| Sr13–Ge6 | 3.261 | 1 | 0.133 | 1.50 | 1.76 |
| Sr16–Ge1 | 3.272 | 1 | 0.132 | 1.51 | 1.77 |
| Sr18–Ge12 | 3.276 | 1 | 0.132 | 1.51 | 1.77 |
| Sr15–Ge6 | 3.278 | 1 | 0.132 | 1.51 | 1.77 |
| Sr17–Ge7 | 3.278 | 1 | 0.132 | 1.51 | 1.77 |
| Sr6–Ge9 | 3.279 | 1 | 0.130 | 1.51 | 1.77 |
| Sr26–Ge5 | 3.283 | 1 | 0.130 | 1.51 | 1.77 |
| Sr8–Ge8 | 3.284 | 1 | 0.130 | 1.51 | 1.77 |
| Sr28–Ge4 | 3.285 | 1 | 0.129 | 1.51 | 1.77 |
| Sr23–Ge5 | 3.287 | 1 | 0.132 | 1.51 | 1.77 |
| Sr25–Ge10 | 3.287 | 1 | 0.128 | 1.51 | 1.77 |
| Sr2–Ge8 | 3.288 | 1 | 0.131 | 1.51 | 1.78 |
| Sr14–Ge6 | 3.289 | 1 | 0.132 | 1.51 | 1.78 |
| Sr7–Ge3 | 3.290 | 1 | 0.128 | 1.51 | 1.78 |
| Sr11–Ge7 | 3.290 | 1 | 0.132 | 1.51 | 1.78 |
| Sr13–Ge1 | 3.291 | 1 | 0.131 | 1.51 | 1.78 |
| Sr12–Ge12 | 3.292 | 1 | 0.131 | 1.51 | 1.78 |
| Sr27–Ge11 | 3.292 | 1 | 0.129 | 1.51 | 1.78 |
| Sr1–Ge3 | 3.294 | 1 | 0.131 | 1.52 | 1.78 |
| Sr5–Ge2 | 3.295 | 1 | 0.128 | 1.52 | 1.78 |
| Sr24–Ge10 | 3.297 | 1 | 0.131 | 1.52 | 1.78 |
| Sr21–Ge11 | 3.311 | 1 | 0.127 | 1.52 | 1.79 |
| Sr4–Ge2 | 3.312 | 1 | 0.126 | 1.52 | 1.79 |
| Sr5–Ge3 | 3.341 | 1 | 0.122 | 1.54 | 1.80 |
| Sr27–Ge10 | 3.341 | 1 | 0.122 | 1.54 | 1.80 |
| Sr22–Ge4 | 3.354 | 1 | 0.121 | 1.54 | 1.81 |
| Sr3–Ge9 | 3.356 | 1 | 0.121 | 1.54 | 1.81 |
| Sr17–Ge6 | 3.364 | 1 | 0.120 | 1.55 | 1.82 |
| Sr15–Ge7 | 3.365 | 1 | 0.119 | 1.55 | 1.82 |
| Sr16–Ge4 | 3.379 | 1 | 0.118 | 1.55 | 1.82 |
| Sr18–Ge9 | 3.380 | 1 | 0.117 | 1.55 | 1.83 |
| Sr28–Ge1 | 3.392 | 1 | 0.115 | 1.56 | 1.83 |
| Sr6–Ge12 | 3.393 | 1 | 0.115 | 1.53 | 1.87 |
| Sr25–Ge11 | 3.398 | 1 | 0.114 | 1.53 | 1.87 |
| Sr7–Ge2 | 3.400 | 1 | 0.114 | 1.53 | 1.87 |
| Sr8–Ge5 | 3.403 | 1 | 0.114 | 1.53 | 1.87 |
| Sr26–Ge8 | 3.406 | 1 | 0.114 | 1.53 | 1.87 |
| Sr1–Ge2 | 3.442 | 1 | 0.107 | 1.58 | 1.86 |
| Sr24–Ge11 | 3.443 | 1 | 0.107 | 1.58 | 1.86 |
| Sr12–Ge9 | 3.450 | 1 | 0.107 | 1.59 | 1.86 |
| Sr13–Ge4 | 3.452 | 1 | 0.106 | 1.59 | 1.86 |
| Sr11–Ge6 | 3.473 | 1 | 0.104 | 1.56 | 1.91 |
| Sr14–Ge7 | 3.475 | 1 | 0.104 | 1.56 | 1.91 |
| Sr23–Ge8 | 3.478 | 1 | 0.102 | 1.57 | 1.91 |
| Sr2–Ge5 | 3.479 | 1 | 0.102 | 1.57 | 1.91 |
| Sr3–Ge12 | 3.495 | 1 | 0.101 | 1.57 | 1.92 |
| Sr22–Ge1 | 3.495 | 1 | 0.101 | 1.57 | 1.92 |
| Sr21–Ge10 | 3.503 | 1 | 0.100 | 1.58 | 1.93 |
| Sr4–Ge3 | 3.506 | 1 | 0.100 | 1.58 | 1.93 |
| Sr26–Cl12 | 2.997 | 1 | 0.137 | 1.44 | 1.56 |
| Sr8–Cl2 | 2.999 | 1 | 0.136 | 1.44 | 1.56 |
| Sr25–Cl3 | 3.004 | 1 | 0.135 | 1.44 | 1.56 |
| Sr15–Cl11 | 3.005 | 1 | 0.135 | 1.44 | 1.56 |
| Sr7–Cl9 | 3.006 | 1 | 0.134 | 1.44 | 1.56 |
| Sr17–Cl1 | 3.006 | 1 | 0.134 | 1.44 | 1.56 |
| Sr23–Cl11 | 3.008 | 1 | 0.133 | 1.44 | 1.56 |
| Sr18–Cl6 | 3.009 | 1 | 0.133 | 1.44 | 1.56 |
| Sr2–Cl1 | 3.010 | 1 | 0.133 | 1.44 | 1.57 |
| Sr16–Cl8 | 3.010 | 1 | 0.133 | 1.44 | 1.57 |
| Sr11–Cl6 | 3.018 | 1 | 0.130 | 1.45 | 1.57 |
| Sr14–Cl8 | 3.018 | 1 | 0.130 | 1.45 | 1.57 |
| Sr5–Cl7 | 3.020 | 1 | 0.130 | 1.45 | 1.57 |
| Sr27–Cl5 | 3.020 | 1 | 0.130 | 1.45 | 1.57 |
| Sr1–Cl2 | 3.024 | 1 | 0.129 | 1.45 | 1.57 |
| Sr6–Cl4 | 3.024 | 1 | 0.130 | 1.45 | 1.57 |
| Sr28–Cl10 | 3.024 | 1 | 0.130 | 1.45 | 1.57 |
| Sr24–Cl12 | 3.025 | 1 | 0.128 | 1.45 | 1.57 |
| Sr13–Cl7 | 3.028 | 1 | 0.128 | 1.45 | 1.57 |
| Sr6–Cl10 | 3.029 | 1 | 0.129 | 1.45 | 1.58 |
| Sr12–Cl5 | 3.029 | 1 | 0.128 | 1.45 | 1.58 |
| Sr28–Cl4 | 3.030 | 1 | 0.129 | 1.45 | 1.58 |
| Sr7–Cl3 | 3.038 | 1 | 0.127 | 1.46 | 1.58 |
| Sr25–Cl9 | 3.038 | 1 | 0.127 | 1.46 | 1.58 |
| Sr15–Cl5 | 3.050 | 1 | 0.124 | 1.46 | 1.59 |
| Sr10–Cl4 | 3.053 | 1 | 0.120 | 1.47 | 1.59 |
| Sr17–Cl7 | 3.053 | 1 | 0.123 | 1.47 | 1.59 |
| Sr30–Cl10 | 3.054 | 1 | 0.119 | 1.47 | 1.59 |
| Sr21–Cl10 | 3.056 | 1 | 0.121 | 1.47 | 1.59 |
| Sr3–Cl3 | 3.057 | 1 | 0.121 | 1.47 | 1.59 |
| Sr19–Cl3 | 3.057 | 1 | 0.118 | 1.47 | 1.59 |
| Sr22–Cl9 | 3.057 | 1 | 0.121 | 1.47 | 1.59 |
| Sr29–Cl9 | 3.057 | 1 | 0.118 | 1.47 | 1.59 |
| Sr4–Cl4 | 3.058 | 1 | 0.120 | 1.47 | 1.59 |
| Sr18–Cl12 | 3.079 | 1 | 0.117 | 1.48 | 1.60 |
| Sr16–Cl2 | 3.082 | 1 | 0.116 | 1.48 | 1.60 |
| Sr8–Cl8 | 3.094 | 1 | 0.113 | 1.49 | 1.61 |
| Sr26–Cl6 | 3.094 | 1 | 0.113 | 1.49 | 1.61 |
| Sr5–Cl1 | 3.104 | 1 | 0.111 | 1.49 | 1.61 |
| Sr27–Cl11 | 3.112 | 1 | 0.109 | 1.49 | 1.62 |
| Sr29–Cl7 | 3.117 | 1 | 0.104 | 1.50 | 1.62 |
| Sr19–Cl5 | 3.118 | 1 | 0.104 | 1.50 | 1.62 |
| Sr30–Cl12 | 3.133 | 1 | 0.101 | 1.50 | 1.63 |
| Sr9–Cl1 | 3.134 | 1 | 0.101 | 1.50 | 1.63 |
| Sr10–Cl2 | 3.141 | 1 | 0.099 | 1.51 | 1.63 |
| Sr9–Cl11 | 3.142 | 1 | 0.099 | 1.51 | 1.63 |
| Sr20–Cl8 | 3.162 | 1 | 0.095 | 1.52 | 1.64 |
| Sr20–Cl6 | 3.163 | 1 | 0.094 | 1.52 | 1.64 |
| Sr10–Cl7 | 3.228 | 1 | 0.083 | 1.52 | 1.71 |
| Sr29–Cl8 | 3.228 | 1 | 0.083 | 1.52 | 1.71 |
| Sr30–Cl5 | 3.230 | 1 | 0.083 | 1.52 | 1.71 |
| Sr19–Cl6 | 3.233 | 1 | 0.082 | 1.52 | 1.71 |
| Sr21–Cl9 | 3.296 | 1 | 0.076 | 1.58 | 1.71 |
| Sr4–Cl3 | 3.297 | 1 | 0.076 | 1.58 | 1.71 |
| Sr13–Cl4 | 3.303 | 1 | 0.075 | 1.59 | 1.72 |
| Sr12–Cl10 | 3.307 | 1 | 0.075 | 1.59 | 1.72 |
| Sr20–Cl11 | 3.367 | 1 | 0.062 | 1.58 | 1.78 |
| Sr9–Cl2 | 3.378 | 1 | 0.061 | 1.59 | 1.79 |
| Sr20–Cl1 | 3.405 | 1 | 0.058 | 1.60 | 1.80 |
| Sr9–Cl12 | 3.439 | 1 | 0.054 | 1.62 | 1.82 |
| Sr11–Sr17 | 3.465 | 1 | 0.048 | 1.73 | 1.73 |
| Sr14–Sr15 | 3.466 | 1 | 0.048 | 1.73 | 1.73 |
| Sr1–Sr7 | 3.498 | 1 | 0.046 | 1.75 | 1.75 |
| Sr24–Sr25 | 3.498 | 1 | 0.046 | 1.75 | 1.75 |
| Sr23–Sr26 | 3.512 | 1 | 0.047 | 1.76 | 1.76 |
| Sr2–Sr8 | 3.513 | 1 | 0.047 | 1.76 | 1.76 |
| Sr4–Sr5 | 3.525 | 1 | 0.046 | 1.76 | 1.76 |
| Sr21–Sr27 | 3.526 | 1 | 0.046 | 1.76 | 1.76 |
| Sr13–Sr16 | 3.533 | 1 | 0.046 | 1.77 | 1.77 |
| Sr12–Sr18 | 3.534 | 1 | 0.046 | 1.77 | 1.77 |
| Sr22–Sr28 | 3.535 | 1 | 0.045 | 1.77 | 1.77 |
| Sr3–Sr6 | 3.539 | 1 | 0.045 | 1.77 | 1.77 |
| Sr14–Sr16 | 3.796 | 1 | 0.046 | 1.90 | 1.90 |
| Sr11–Sr18 | 3.797 | 1 | 0.046 | 1.90 | 1.90 |
| Sr12–Sr27 | 3.802 | 1 | 0.046 | 1.90 | 1.90 |
| Sr13–Sr5 | 3.804 | 1 | 0.046 | 1.90 | 1.90 |
| Sr21–Sr22 | 3.810 | 1 | 0.044 | 1.91 | 1.91 |
| Sr1–Sr8 | 3.812 | 1 | 0.046 | 1.91 | 1.91 |
| Sr3–Sr4 | 3.813 | 1 | 0.044 | 1.91 | 1.91 |
| Sr24–Sr26 | 3.817 | 1 | 0.046 | 1.91 | 1.91 |
| Sr11–Sr2 | 3.822 | 1 | 0.047 | 1.91 | 1.91 |
| Sr12–Sr21 | 3.822 | 1 | 0.045 | 1.91 | 1.91 |
| Sr13–Sr4 | 3.824 | 1 | 0.045 | 1.91 | 1.91 |
| Sr14–Sr23 | 3.824 | 1 | 0.047 | 1.91 | 1.91 |
| Sr15–Sr23 | 3.827 | 1 | 0.046 | 1.91 | 1.91 |
| Sr1–Sr2 | 3.831 | 1 | 0.047 | 1.92 | 1.92 |
| Sr23–Sr24 | 3.831 | 1 | 0.047 | 1.92 | 1.92 |
| Sr17–Sr2 | 3.832 | 1 | 0.046 | 1.92 | 1.92 |
| Sr11–Sr12 | 3.835 | 1 | 0.046 | 1.92 | 1.92 |
| Sr13–Sr14 | 3.835 | 1 | 0.046 | 1.92 | 1.92 |
| Sr24–Sr3 | 3.835 | 1 | 0.045 | 1.92 | 1.92 |
| Sr1–Sr22 | 3.839 | 1 | 0.045 | 1.92 | 1.92 |
| Sr12–Sr6 | 3.854 | 1 | 0.036 | 1.93 | 1.93 |
| Sr13–Sr28 | 3.854 | 1 | 0.036 | 1.93 | 1.93 |
| Sr11–Sr15 | 3.862 | 1 | 0.037 | 1.93 | 1.93 |
| Sr14–Sr17 | 3.862 | 1 | 0.037 | 1.93 | 1.93 |
| Sr23–Sr8 | 3.862 | 1 | 0.037 | 1.93 | 1.93 |
| Sr2–Sr26 | 3.863 | 1 | 0.037 | 1.93 | 1.93 |
| Sr21–Sr28 | 3.865 | 1 | 0.045 | 1.93 | 1.93 |
| Sr4–Sr6 | 3.867 | 1 | 0.045 | 1.93 | 1.93 |
| Sr1–Sr5 | 3.873 | 1 | 0.038 | 1.94 | 1.94 |
| Sr24–Sr27 | 3.877 | 1 | 0.038 | 1.94 | 1.94 |
| Sr18–Sr3 | 3.881 | 1 | 0.036 | 1.94 | 1.94 |
| Sr4–Sr7 | 3.883 | 1 | 0.035 | 1.94 | 1.94 |
| Sr16–Sr22 | 3.884 | 1 | 0.036 | 1.94 | 1.94 |
| Sr21–Sr25 | 3.884 | 1 | 0.035 | 1.94 | 1.94 |
| Sr23–Sr27 | 3.893 | 1 | 0.039 | 1.95 | 1.95 |
| Sr2–Sr5 | 3.894 | 1 | 0.038 | 1.95 | 1.95 |
| Sr22–Sr7 | 3.898 | 1 | 0.045 | 1.95 | 1.95 |
| Sr25–Sr3 | 3.900 | 1 | 0.045 | 1.95 | 1.95 |
| Sr18–Sr24 | 3.954 | 1 | 0.038 | 1.98 | 1.98 |
| Sr22–Sr25 | 3.956 | 1 | 0.037 | 1.98 | 1.98 |
| Sr1–Sr16 | 3.957 | 1 | 0.038 | 1.98 | 1.98 |
| Sr3–Sr7 | 3.959 | 1 | 0.037 | 1.98 | 1.98 |
| Sr14–Sr8 | 3.961 | 1 | 0.038 | 1.98 | 1.98 |
| Sr11–Sr26 | 3.966 | 1 | 0.038 | 1.98 | 1.98 |
| Sr12–Sr15 | 3.969 | 1 | 0.037 | 1.98 | 1.98 |
| Sr13–Sr17 | 3.969 | 1 | 0.037 | 1.98 | 1.98 |
| Sr28–Sr4 | 3.974 | 1 | 0.037 | 1.99 | 1.99 |
| Sr21–Sr6 | 3.977 | 1 | 0.037 | 1.99 | 1.99 |
| Sr10–Sr13 | 3.986 | 1 | 0.038 | 1.99 | 1.99 |
| Sr12–Sr30 | 3.987 | 1 | 0.038 | 1.99 | 1.99 |
| Sr11–Sr19 | 4.057 | 1 | 0.039 | 2.03 | 2.03 |
| Sr14–Sr29 | 4.060 | 1 | 0.039 | 2.03 | 2.03 |
| Sr28–Sr30 | 4.092 | 1 | 0.043 | 2.01 | 2.09 |
| Sr10–Sr6 | 4.094 | 1 | 0.043 | 2.09 | 2.01 |
| Sr19–Sr27 | 4.123 | 1 | 0.044 | 2.06 | 2.06 |
| Sr29–Sr5 | 4.123 | 1 | 0.044 | 2.06 | 2.06 |
| Sr20–Sr23 | 4.131 | 1 | 0.040 | 2.07 | 2.07 |
| Sr1–Sr9 | 4.134 | 1 | 0.040 | 2.07 | 2.07 |
| Sr16–Sr20 | 4.134 | 1 | 0.044 | 2.03 | 2.11 |
| Sr2–Sr20 | 4.136 | 1 | 0.040 | 2.07 | 2.07 |
| Sr18–Sr20 | 4.138 | 1 | 0.044 | 2.03 | 2.11 |
| Sr26–Sr30 | 4.139 | 1 | 0.045 | 2.07 | 2.07 |
| Sr10–Sr8 | 4.141 | 1 | 0.045 | 2.07 | 2.07 |
| Sr17–Sr9 | 4.143 | 1 | 0.044 | 2.03 | 2.11 |
| Sr21–Sr29 | 4.145 | 1 | 0.039 | 2.03 | 2.11 |
| Sr15–Sr9 | 4.147 | 1 | 0.044 | 2.03 | 2.11 |
| Sr19–Sr4 | 4.147 | 1 | 0.040 | 2.11 | 2.03 |
| Sr24–Sr9 | 4.151 | 1 | 0.040 | 2.08 | 2.08 |
| Sr29–Sr7 | 4.160 | 1 | 0.045 | 2.12 | 2.04 |
| Sr19–Sr25 | 4.163 | 1 | 0.044 | 2.12 | 2.04 |
| Sr3–Sr30 | 4.181 | 1 | 0.041 | 2.05 | 2.13 |
| Sr10–Sr22 | 4.188 | 1 | 0.041 | 2.14 | 2.05 |
| Sr10–Sr5 | 4.242 | 1 | 0.043 | 2.21 | 2.04 |
| Sr27–Sr30 | 4.247 | 1 | 0.043 | 2.04 | 2.21 |
| Sr18–Sr19 | 4.266 | 1 | 0.044 | 2.05 | 2.22 |
| Sr16–Sr29 | 4.268 | 1 | 0.044 | 2.05 | 2.22 |
| Sr8–Sr9 | 4.321 | 1 | 0.044 | 2.07 | 2.25 |
| Sr15–Sr20 | 4.327 | 1 | 0.043 | 2.08 | 2.25 |
| Sr17–Sr20 | 4.336 | 1 | 0.043 | 2.04 | 2.30 |
| Sr26–Sr9 | 4.344 | 1 | 0.044 | 2.04 | 2.30 |
| Sr19–Sr6 | 4.434 | 1 | 0.044 | 2.39 | 2.04 |
| Sr28–Sr29 | 4.434 | 1 | 0.044 | 2.04 | 2.39 |
| Sr25–Sr30 | 4.488 | 1 | 0.044 | 2.02 | 2.47 |
| Sr10–Sr7 | 4.490 | 1 | 0.044 | 2.47 | 2.02 |

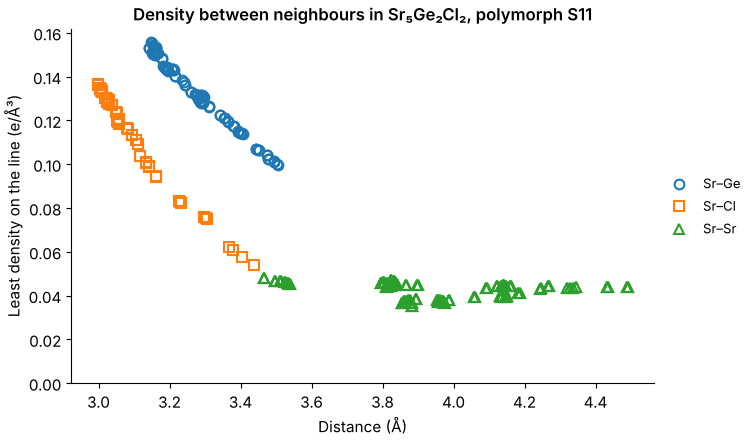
The least electron density on the straight line between each pair of neighbours, against their distance.

This is the density in e/Å³ along the densest contact of each pair of elements, against the share of the way from the first atom to the second.

| Share | Sr–Ge, 3.15 Å | Sr–Cl, 3.00 Å | Sr–Sr, 3.47 Å |
| --- | --- | --- | --- |
| 0.15 | 6.02 | 7.28 | 4.5 |
| 0.20 | 2.82 | 3.23 | 2.27 |
| 0.25 | 1.51 | 1.84 | 1.08 |
| 0.30 | 0.732 | 0.946 | 0.461 |
| 0.35 | 0.356 | 0.463 | 0.194 |
| 0.40 | 0.204 | 0.235 | 0.0924 |
| 0.45 | 0.158 | 0.149 | 0.0568 |
| 0.50 | 0.163 | 0.141 | 0.0482 |
| 0.55 | 0.196 | 0.187 | 0.056 |
| 0.60 | 0.251 | 0.294 | 0.0904 |
| 0.65 | 0.339 | 0.489 | 0.191 |
| 0.70 | 0.483 | 0.816 | 0.455 |
| 0.75 | 0.82 | 1.3 | 1.07 |
| 0.80 | 2.12 | 1.85 | 2.27 |
| 0.85 | 8.9 | 2.77 | 4.51 |

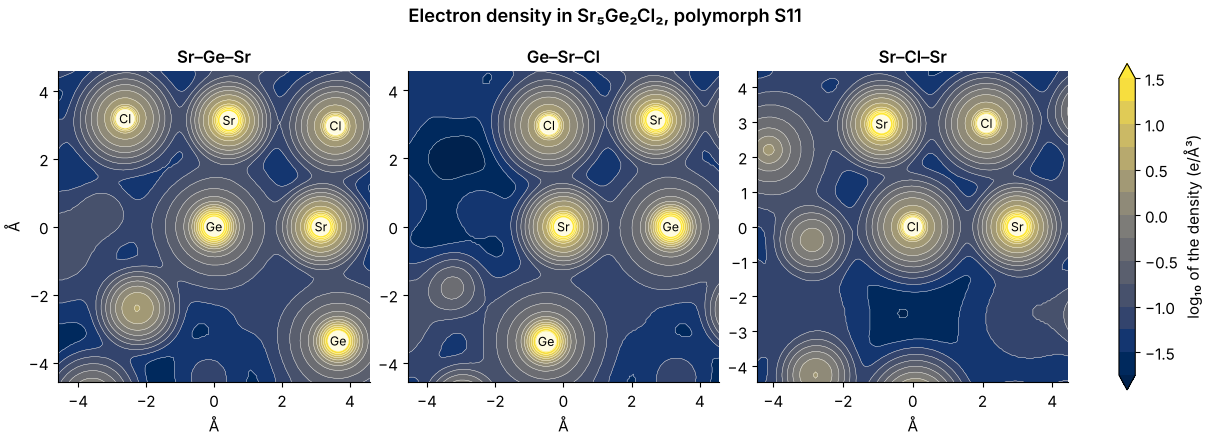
The density of all electrons in planes through Sr–Ge–Sr, Ge–Sr–Cl and Sr–Cl–Sr, with contours a quarter of a decade apart. Atoms within 0.35 Å of a plane are labelled.

The electron localisation function, ELF, is near 1 where electrons pair, 0.5 in a uniform gas, and near 0 between closed shells. It was found from the smooth valence orbitals on a grid of 56×70×98 points, so it is only qualitative near a nucleus, and means nothing inside the cores. These are its values along the same lines.

| Share | Sr–Ge | Sr–Cl | Sr–Sr |
| --- | --- | --- | --- |
| 0.25 | 0.85 | 0.89 | 0.85 |
| 0.30 | 0.70 | 0.83 | 0.66 |
| 0.35 | 0.35 | 0.62 | 0.27 |
| 0.40 | 0.14 | 0.24 | 0.06 |
| 0.45 | 0.13 | 0.06 | 0.02 |
| 0.50 | 0.30 | 0.09 | 0.02 |
| 0.55 | 0.55 | 0.32 | 0.02 |
| 0.60 | 0.65 | 0.67 | 0.06 |
| 0.65 | 0.58 | 0.83 | 0.26 |
| 0.70 | 0.43 | 0.87 | 0.66 |
| 0.75 | 0.34 | 0.88 | 0.86 |

| Pair | Mean ELF where the density is least |
| --- | --- |
| Sr–Ge | 0.16 |
| Sr–Cl | 0.05 |
| Sr–Sr | 0.09 |

Its maxima above 0.6 that lie over 0.45 Å from every nucleus mark bonding pairs, lone pairs, or the closed outer shell of an anion or a cation. One this close to a heavy atom can lie inside its core. In a void with almost no density the function is unreliable. Those over 0.5 Å beyond the nearest atom's covalent radius aren't listed. This is the highest beside each site.

| Nearest site | ELF | Fractional position | Distance (Å) | Next nearest | Its distance (Å) |
| --- | --- | --- | --- | --- | --- |
| Sr17 | 0.89 | 0.786 0.500 0.133 | 0.69 | Sr11 | 2.77 |
| Sr6 | 0.89 | 0.964 0.500 0.633 | 0.67 | Ge2 | 2.86 |
| Sr1 | 0.89 | 0.304 0.771 0.969 | 0.73 | Cl1 | 2.97 |
| Sr18 | 0.89 | 0.018 0.486 0.367 | 0.66 | Ge7 | 2.84 |
| Sr14 | 0.89 | 0.679 0.214 0.031 | 0.72 | Cl7 | 2.98 |
| Sr8 | 0.89 | 0.696 0.814 0.041 | 0.70 | Sr2 | 2.81 |
| Sr15 | 0.89 | 0.536 0.143 0.204 | 0.67 | Ge5 | 2.79 |
| Sr16 | 0.89 | 0.286 0.171 0.959 | 0.66 | Sr13 | 2.87 |
| Sr25 | 0.89 | 0.875 0.814 0.541 | 0.71 | Sr24 | 2.84 |
| Sr26 | 0.89 | 0.625 0.829 0.296 | 0.66 | Sr23 | 2.87 |
| Sr27 | 0.89 | 0.107 0.171 0.459 | 0.66 | Ge12 | 2.82 |
| Sr5 | 0.89 | 0.196 0.486 0.867 | 0.66 | Sr4 | 2.87 |
| Sr2 | 0.89 | 0.536 0.600 0.082 | 0.67 | Ge6 | 2.92 |
| Sr23 | 0.89 | 0.839 0.043 0.194 | 0.72 | Cl8 | 3.01 |
| Sr3 | 0.89 | 0.196 0.714 0.531 | 0.71 | Cl12 | 2.89 |
| Sr28 | 0.89 | 0.357 0.143 0.704 | 0.72 | Sr22 | 2.81 |
| Sr13 | 0.89 | 0.518 0.371 0.857 | 0.73 | Cl4 | 2.60 |
| Sr22 | 0.89 | 0.196 0.929 0.745 | 0.71 | Ge2 | 2.88 |
| Sr21 | 0.89 | 0.071 0.186 0.622 | 0.69 | Ge12 | 2.90 |
| Sr7 | 0.89 | 0.571 0.871 0.776 | 0.70 | Cl9 | 2.40 |
| Sr12 | 0.89 | 0.857 0.257 0.418 | 0.69 | Ge10 | 2.84 |
| Sr29 | 0.89 | 0.804 0.157 0.796 | 0.72 | Cl9 | 2.75 |
| Sr30 | 0.89 | 0.482 0.943 0.500 | 0.71 | Cl12 | 2.84 |
| Sr11 | 0.89 | 0.643 0.443 0.306 | 0.70 | Cl5 | 2.99 |
| Sr19 | 0.89 | 0.518 0.471 0.531 | 0.72 | Cl3 | 3.04 |
| Sr4 | 0.89 | 0.250 0.471 0.714 | 0.65 | Ge1 | 2.92 |
| Sr24 | 0.89 | 0.018 0.886 0.367 | 0.77 | Cl11 | 2.98 |
| Sr10 | 0.89 | 0.821 0.700 0.827 | 0.70 | Cl2 | 3.00 |
| Sr9 | 0.89 | 0.179 0.857 0.204 | 0.70 | Cl11 | 2.63 |
| Sr20 | 0.89 | 0.196 0.386 0.173 | 0.70 | Cl6 | 2.63 |
| Cl9 | 0.88 | 0.732 0.900 0.724 | 0.76 | Sr7 | 2.32 |
| Cl3 | 0.88 | 0.589 0.757 0.612 | 0.81 | Sr25 | 2.32 |
| Cl4 | 0.88 | 0.571 0.486 0.704 | 0.81 | Sr4 | 2.42 |
| Cl10 | 0.88 | 0.750 0.171 0.633 | 0.79 | Sr21 | 2.42 |
| Cl12 | 0.88 | 0.339 0.771 0.347 | 0.79 | Sr26 | 2.26 |
| Cl11 | 0.88 | 0.250 0.114 0.255 | 0.79 | Sr15 | 2.31 |
| Cl5 | 0.88 | 0.464 0.243 0.357 | 0.76 | Sr15 | 2.37 |
| Cl1 | 0.88 | 0.214 0.586 0.112 | 0.79 | Sr2 | 2.48 |
| Cl8 | 0.88 | 0.018 0.171 0.061 | 0.80 | Sr20 | 2.39 |
| Cl6 | 0.88 | 0.321 0.471 0.265 | 0.82 | Sr20 | 2.35 |
| Cl7 | 0.88 | 0.768 0.386 0.898 | 0.78 | Sr13 | 2.38 |
| Cl2 | 0.88 | 0.964 0.871 0.980 | 0.81 | Sr8 | 2.20 |
| Ge11 | 0.78 | 0.214 0.000 0.469 | 1.66 | Sr27 | 2.36 |
| Ge12 | 0.78 | 0.232 0.529 0.490 | 1.65 | Sr18 | 2.41 |
| Ge3 | 0.78 | 0.411 0.643 0.959 | 1.53 | Sr2 | 2.26 |
| Ge1 | 0.78 | 0.089 0.129 0.847 | 1.62 | Sr16 | 2.35 |
| Ge10 | 0.78 | 0.911 0.000 0.378 | 1.54 | Sr24 | 2.33 |
| Ge8 | 0.78 | 0.661 0.671 0.224 | 1.60 | Sr11 | 2.34 |
| Ge6 | 0.77 | 0.589 0.357 0.041 | 1.58 | Sr13 | 2.30 |
| Ge7 | 0.77 | 0.732 0.300 0.286 | 1.50 | Sr12 | 2.40 |
| Ge5 | 0.77 | 0.661 0.986 0.112 | 1.62 | Sr14 | 2.30 |
| Ge4 | 0.77 | 0.571 0.186 0.816 | 1.61 | Sr28 | 2.38 |
| Ge9 | 0.77 | 0.732 0.457 0.510 | 1.66 | Sr19 | 2.45 |
| Ge2 | 0.77 | 0.250 0.686 0.714 | 1.46 | Sr3 | 2.36 |

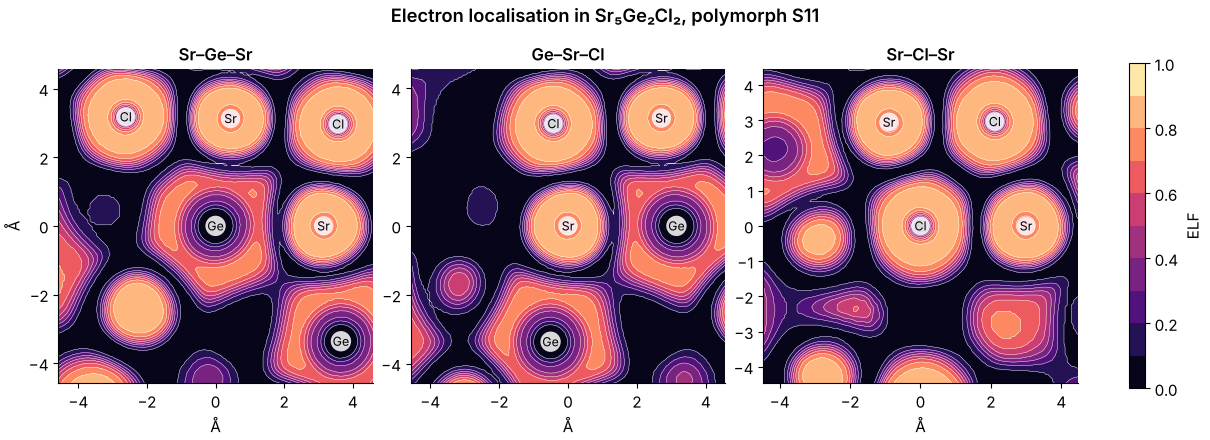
The electron localisation function of the valence electrons in planes through Sr–Ge–Sr, Ge–Sr–Cl and Sr–Cl–Sr. Atoms within 0.35 Å of a plane are labelled, and values inside their cores mean nothing. Any specks or ragged edges where the density is low are numerical noise.

VASP averages an electron's electrostatic energy in the smooth density over a small sphere round each nucleus. Between atoms of one element, a lower energy tends to bind the core electrons more tightly. It isn't a core level, which also feels exchange and correlation, and the true shape of the atom's own shells inside its sphere. So calculated core levels can split by more or less. These are VASP's values in eV, with the atoms in order of atomic number.

```
 average (electrostatic) potential at core
       1-152.0233       2-152.0813       3-151.9781       4-151.9518       5-152.1174
       6-152.1076       7-152.1143       8-152.1062       9-151.9778      10-151.9543
      11-152.0316      12-152.0688      13 -33.6399      14 -33.6753      15 -33.6583
      16 -33.6629      17 -33.6634      18 -33.6645      19 -33.6646      20 -33.6642
      21 -33.6632      22 -33.6585      23 -33.6738      24 -33.6416      25 -62.3223
      26 -62.3442      27 -62.4273      28 -62.3668      29 -62.6323      30 -62.6372
      31 -62.6513      32 -62.6587      33 -63.2424      34 -63.2291      35 -62.3529
      36 -62.3597      37 -62.3579      38 -62.3535      39 -62.6373      40 -62.6418
      41 -62.6390      42 -62.6410      43 -63.2084      44 -63.2859      45 -62.3634
      46 -62.4211      47 -62.3391      48 -62.3234      49 -62.6481      50 -62.6614
      51 -62.6342      52 -62.6425      53 -63.2075      54 -63.2239
```

| Site | Energy at the core (eV) | Below the element's mean (eV) | Madelung potential of the Bader charges (V) | Of the nominal charges (V) |
| --- | --- | --- | --- | --- |
| Sr1 | -62.322 | -0.33 | -10.62 | -16.95 |
| Sr2 | -62.344 | -0.30 | -10.58 | -16.82 |
| Sr3 | -62.427 | -0.22 | -10.56 | -16.84 |
| Sr4 | -62.367 | -0.28 | -10.86 | -17.21 |
| Sr5 | -62.632 | -0.02 | -10.35 | -15.79 |
| Sr6 | -62.637 | -0.01 | -10.48 | -15.89 |
| Sr7 | -62.651 | 0.00 | -10.43 | -15.76 |
| Sr8 | -62.659 | +0.01 | -10.22 | -15.42 |
| Sr9 | -63.242 | +0.59 | -10.73 | -14.35 |
| Sr10 | -63.229 | +0.58 | -10.52 | -14.33 |
| Sr11 | -62.353 | -0.30 | -10.47 | -16.69 |
| Sr12 | -62.360 | -0.29 | -10.73 | -16.95 |
| Sr13 | -62.358 | -0.29 | -10.74 | -16.95 |
| Sr14 | -62.353 | -0.29 | -10.47 | -16.68 |
| Sr15 | -62.637 | -0.01 | -10.29 | -15.49 |
| Sr16 | -62.642 | -0.01 | -10.33 | -15.60 |
| Sr17 | -62.639 | -0.01 | -10.29 | -15.50 |
| Sr18 | -62.641 | -0.01 | -10.33 | -15.61 |
| Sr19 | -63.208 | +0.56 | -10.66 | -14.45 |
| Sr20 | -63.286 | +0.64 | -10.67 | -14.24 |
| Sr21 | -62.363 | -0.29 | -10.86 | -17.22 |
| Sr22 | -62.421 | -0.23 | -10.55 | -16.85 |
| Sr23 | -62.339 | -0.31 | -10.57 | -16.82 |
| Sr24 | -62.323 | -0.33 | -10.62 | -16.96 |
| Sr25 | -62.648 | 0.00 | -10.44 | -15.78 |
| Sr26 | -62.661 | +0.01 | -10.23 | -15.43 |
| Sr27 | -62.634 | -0.01 | -10.35 | -15.79 |
| Sr28 | -62.642 | -0.01 | -10.47 | -15.87 |
| Sr29 | -63.208 | +0.56 | -10.67 | -14.45 |
| Sr30 | -63.224 | +0.58 | -10.53 | -14.34 |
| Ge1 | -33.640 | -0.02 | +16.95 | +26.91 |
| Ge2 | -33.675 | +0.01 | +17.07 | +27.00 |
| Ge3 | -33.658 | 0.00 | +16.99 | +27.11 |
| Ge4 | -33.663 | 0.00 | +17.08 | +27.13 |
| Ge5 | -33.663 | 0.00 | +17.10 | +27.38 |
| Ge6 | -33.664 | 0.00 | +17.09 | +27.33 |
| Ge7 | -33.665 | 0.00 | +17.09 | +27.34 |
| Ge8 | -33.664 | 0.00 | +17.10 | +27.37 |
| Ge9 | -33.663 | 0.00 | +17.08 | +27.12 |
| Ge10 | -33.658 | 0.00 | +16.98 | +27.10 |
| Ge11 | -33.674 | +0.01 | +17.06 | +27.00 |
| Ge12 | -33.642 | -0.02 | +16.95 | +26.90 |
| Cl1 | -152.023 | -0.02 | +8.67 | +11.70 |
| Cl2 | -152.081 | +0.04 | +8.84 | +11.82 |
| Cl3 | -151.978 | -0.06 | +8.71 | +11.47 |
| Cl4 | -151.952 | -0.09 | +8.54 | +11.33 |
| Cl5 | -152.117 | +0.07 | +8.77 | +11.87 |
| Cl6 | -152.108 | +0.06 | +8.82 | +11.89 |
| Cl7 | -152.114 | +0.07 | +8.77 | +11.86 |
| Cl8 | -152.106 | +0.06 | +8.81 | +11.90 |
| Cl9 | -151.978 | -0.06 | +8.71 | +11.47 |
| Cl10 | -151.954 | -0.09 | +8.54 | +11.34 |
| Cl11 | -152.032 | -0.01 | +8.69 | +11.72 |
| Cl12 | -152.069 | +0.03 | +8.83 | +11.79 |

The Madelung potentials are Ewald sums over point charges at the other nuclei. A higher one binds electrons more tightly, but it leaves out the atom's own charge and the shapes of its neighbours, so it need not follow small shifts. Their energy, E = ½ Σ qV, is -9.38 eV per atom with the Bader charges and -22.19 with the nominal ones.

## Thermal expansion and heat capacity of polymorph S11

The phonons here are calculated in the learned interatomic potential that was used for the structure search.

A harmonic crystal doesn't expand. A real one does because its frequencies change with strain, so that straining it can lower the phonons' free energy at the cost of some elastic energy. Two routes are taken. The first expands to first order about the static structure, which gives every direction. The second finds the least of the free energy over several volumes, which also gives the bulk modulus against temperature, but it keeps the static shape of the cell at each volume. Neither includes the change of frequency that the phonons' own amplitudes bring.

### Polymorph S11

The structure (P1, 54 atoms) was taken from DFT and relaxed again in the learned potential, since phonons need a structure at rest in the forces that are used. Its volume went from 31.238 to 31.176 Å³ per atom, a change of −0.2%, and the furthest that an atom moved within the cell was 0.466 Å. The conventional cell is then a = 9.370, b = 11.701 and c = 16.292 Å, with α = 90.7°, β = 98.1° and γ = 107.5°.

The force constants come from moving each of the 54 atoms of the primitive cell by ±0.02 Å along three axes, in a supercell of 1188 atoms whose shortest repeat is 36.3 Å. On a mesh of 8×8×4 wave vectors, which avoids Γ, the frequencies reach 6.24 THz and average 3.35 THz. The lowest is 0.22 THz, so none is imaginary.

The mesh's modes are spread as follows, per atom of the crystal. Each mode is divided among the elements by their shares of its kinetic energy.

| Frequency (THz) | All | Cl | Ge | Sr |
| --- | --- | --- | --- | --- |
| 0.21 to 0.42 | 0.0022 | 0.0002 | 0.0005 | 0.0015 |
| 0.42 to 0.62 | 0.0056 | 0.0007 | 0.0012 | 0.0038 |
| 0.62 to 0.83 | 0.0169 | 0.0026 | 0.0031 | 0.0112 |
| 0.83 to 1.04 | 0.0580 | 0.0115 | 0.0070 | 0.0395 |
| 1.04 to 1.25 | 0.0761 | 0.0170 | 0.0079 | 0.0512 |
| 1.25 to 1.46 | 0.0761 | 0.0182 | 0.0088 | 0.0492 |
| 1.46 to 1.67 | 0.0781 | 0.0195 | 0.0079 | 0.0507 |
| 1.67 to 1.87 | 0.1141 | 0.0250 | 0.0098 | 0.0794 |
| 1.87 to 2.08 | 0.1395 | 0.0280 | 0.0115 | 0.0999 |
| 2.08 to 2.29 | 0.1304 | 0.0269 | 0.0123 | 0.0911 |
| 2.29 to 2.50 | 0.1377 | 0.0252 | 0.0174 | 0.0951 |
| 2.50 to 2.71 | 0.1684 | 0.0285 | 0.0263 | 0.1136 |
| 2.71 to 2.91 | 0.1759 | 0.0270 | 0.0265 | 0.1224 |
| 2.91 to 3.12 | 0.1505 | 0.0183 | 0.0262 | 0.1059 |
| 3.12 to 3.33 | 0.1383 | 0.0139 | 0.0313 | 0.0932 |
| 3.33 to 3.54 | 0.1398 | 0.0165 | 0.0394 | 0.0838 |
| 3.54 to 3.75 | 0.1393 | 0.0192 | 0.0481 | 0.0720 |
| 3.75 to 3.96 | 0.1678 | 0.0299 | 0.0610 | 0.0769 |
| 3.96 to 4.16 | 0.1850 | 0.0352 | 0.0661 | 0.0837 |
| 4.16 to 4.37 | 0.1506 | 0.0269 | 0.0553 | 0.0684 |
| 4.37 to 4.58 | 0.1554 | 0.0294 | 0.0621 | 0.0639 |
| 4.58 to 4.79 | 0.1531 | 0.0312 | 0.0541 | 0.0677 |
| 4.79 to 5.00 | 0.1489 | 0.0458 | 0.0408 | 0.0623 |
| 5.00 to 5.20 | 0.0930 | 0.0354 | 0.0234 | 0.0342 |
| 5.20 to 5.41 | 0.0940 | 0.0601 | 0.0110 | 0.0229 |
| 5.41 to 5.62 | 0.0758 | 0.0563 | 0.0048 | 0.0148 |
| 5.62 to 5.83 | 0.0187 | 0.0117 | 0.0020 | 0.0050 |
| 5.83 to 6.04 | 0.0075 | 0.0044 | 0.0008 | 0.0023 |
| 6.04 to 6.24 | 0.0032 | 0.0019 | 0.0003 | 0.0010 |

#### Heat capacity and entropy

With x = hν/kT, a mode adds k·x²eˣ/(eˣ − 1)² to the heat capacity, k[x/(eˣ − 1) − ln(1 − e⁻ˣ)] to the entropy, and hν/2 + kT ln(1 − e⁻ˣ) to the free energy. These are averaged over the mesh, and given per atom. The mean square frequency is 12.78 THz², which corresponds to a Debye temperature of (h/k)·√(5⟨ν²⟩/3) = 222 K.

| T (K) | Free energy (meV) | Energy (meV) | Entropy (k) | Cv (k) | Cv (J/(g K)) |
| --- | --- | --- | --- | --- | --- |
| 0 | 20.77 | 20.77 | 0.0000 | 0.0000 | 0.0000 |
| 30 | 20.55 | 21.32 | 0.2967 | 0.6711 | 0.0768 |
| 40 | 20.19 | 22.07 | 0.5451 | 1.0721 | 0.1226 |
| 50 | 19.60 | 23.15 | 0.8240 | 1.4302 | 0.1636 |
| 75 | 17.05 | 26.97 | 1.5340 | 2.0534 | 0.2349 |
| 100 | 13.04 | 31.80 | 2.1762 | 2.3934 | 0.2737 |
| 125 | 7.74 | 37.18 | 2.7328 | 2.5853 | 0.2957 |
| 150 | 1.32 | 42.88 | 3.2152 | 2.7011 | 0.3089 |
| 200 | −14.32 | 54.82 | 4.0116 | 2.8252 | 0.3231 |
| 250 | −33.02 | 67.14 | 4.6493 | 2.8861 | 0.3301 |
| 300 | −54.23 | 79.65 | 5.1787 | 2.9201 | 0.3340 |
| 350 | −77.54 | 92.28 | 5.6306 | 2.9409 | 0.3364 |
| 400 | −102.66 | 104.99 | 6.0242 | 2.9546 | 0.3379 |
| 450 | −129.39 | 117.74 | 6.3728 | 2.9640 | 0.3390 |
| 500 | −157.53 | 130.52 | 6.6855 | 2.9708 | 0.3398 |
| 600 | −217.55 | 156.17 | 7.2280 | 2.9797 | 0.3408 |
| 700 | −281.86 | 181.87 | 7.6877 | 2.9850 | 0.3414 |
| 800 | −349.87 | 207.61 | 8.0865 | 2.9885 | 0.3418 |
| 900 | −421.10 | 233.37 | 8.4387 | 2.9909 | 0.3421 |
| 1000 | −495.20 | 259.15 | 8.7539 | 2.9927 | 0.3423 |

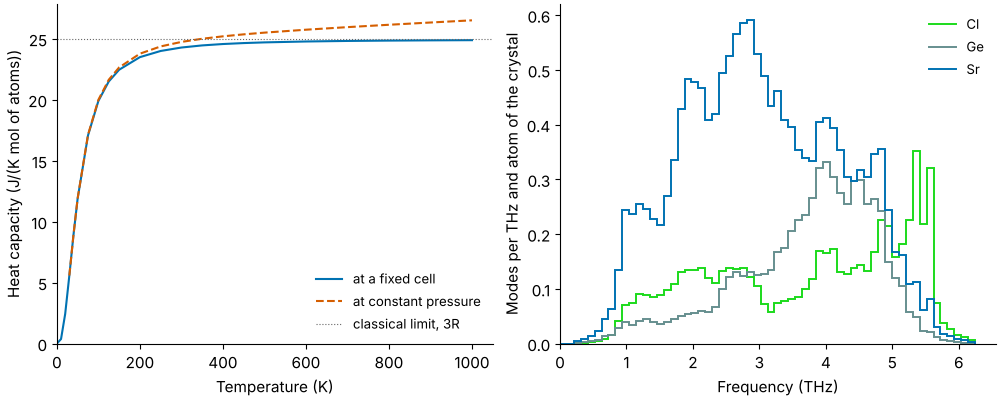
The lattice's heat capacity in S11 (left), and the density of the phonons from which it comes, divided among the elements by their shares of each mode's kinetic energy (right).

#### Stiffness

The cell was strained by ±0.6% in each of the six Voigt directions, with shears as engineering strains, and its atoms were relaxed each time. x, y and z are the Cartesian axes in which the conventional cell's unit vectors are a = (1.000, 0.000, 0.000), b = (−0.301, 0.954, 0.001), c = (−0.142, −0.059, 0.988). Stresses are in GPa, and positive in tension.

| Strain | xx | yy | zz | yz | xz | xy | Energy (meV/atom) | Largest shift (Å) |
| --- | --- | --- | --- | --- | --- | --- | --- | --- |
| +xx | 0.419 | 0.136 | 0.120 | 0.038 | −0.042 | 0.034 | 0.247 | 0.036 |
| −xx | −0.435 | −0.144 | −0.123 | −0.039 | 0.048 | −0.036 | 0.253 | 0.037 |
| +yy | 0.135 | 0.359 | 0.077 | 0.034 | −0.008 | 0.023 | 0.212 | 0.028 |
| −yy | −0.146 | −0.371 | −0.076 | −0.034 | 0.008 | −0.020 | 0.217 | 0.038 |
| +zz | 0.115 | 0.078 | 0.303 | 0.055 | −0.038 | 0.004 | 0.178 | 0.029 |
| −zz | −0.127 | −0.077 | −0.305 | −0.056 | 0.037 | −0.003 | 0.178 | 0.035 |
| +yz | 0.037 | 0.034 | 0.055 | 0.099 | 0.013 | −0.013 | 0.059 | 0.029 |
| −yz | −0.039 | −0.035 | −0.057 | −0.097 | −0.014 | 0.014 | 0.057 | 0.028 |
| +xz | −0.046 | −0.009 | −0.039 | 0.013 | 0.120 | 0.032 | 0.071 | 0.008 |
| −xz | 0.044 | 0.008 | 0.037 | −0.013 | −0.120 | −0.032 | 0.071 | 0.008 |
| +xy | 0.034 | 0.020 | 0.003 | −0.013 | 0.032 | 0.138 | 0.081 | 0.010 |
| −xy | −0.036 | −0.022 | −0.004 | 0.014 | −0.032 | −0.137 | 0.081 | 0.011 |

Each column of the stiffness is the difference between two such stresses over 0.012. So C₁₁ = (0.419 − (−0.435))/0.012 = 71.2 GPa. Making the matrix symmetric and giving it the relaxed structure's symmetry changes no entry by more than 0.1 GPa.

| C (GPa) | xx | yy | zz | yz | xz | xy |
| --- | --- | --- | --- | --- | --- | --- |
| xx | 71.2 | 23.3 | 20.2 | 6.3 | −7.5 | 5.9 |
| yy | 23.3 | 60.9 | 12.9 | 5.7 | −1.4 | 3.6 |
| zz | 20.2 | 12.9 | 50.7 | 9.3 | −6.3 | 0.6 |
| yz | 6.3 | 5.7 | 9.3 | 16.4 | 2.2 | −2.3 |
| xz | −7.5 | −1.4 | −6.3 | 2.2 | 20.0 | 5.3 |
| xy | 5.9 | 3.6 | 0.6 | −2.3 | 5.3 | 22.9 |

Its least eigenvalue is 9.7 GPa, so it resists every strain. Its inverse is the compliance S, and one over the sum of S's upper left nine entries is the static bulk modulus under even pressure, 24.9 GPa.

#### Grüneisen parameters

The force constants were calculated again in each of the twelve strained cells. A mode with eigenvector e and angular frequency ω then has γᵢ = −⟨e|∂D/∂εᵢ|e⟩/(2ω²) = −∂ln ω/∂εᵢ, where D is the dynamical matrix, and its volume parameter is the mean of γ along x, y and z. The optical modes at Γ are these. Modes within 0.005 THz share their mean. No separate long-range electric term is added to the phonons, so the splitting of longitudinal from transverse optical modes is missing at Γ and rough near it.

| Mode | THz | Mostly | γ xx | γ yy | γ zz | γ volume |
| --- | --- | --- | --- | --- | --- | --- |
| 4 | 0.85 | Sr 69% | 2.57 | −4.24 | −5.29 | −2.32 |
| 5 | 0.88 | Sr 65% | 0.70 | 1.32 | 1.14 | 1.05 |
| 6 | 1.04 | Sr 64% | −2.85 | 3.75 | 2.05 | 0.98 |
| 7 | 1.10 | Sr 74% | −1.64 | −0.91 | −6.00 | −2.85 |
| 8 | 1.12 | Sr 74% | 2.01 | −2.21 | −5.83 | −2.01 |
| 9 | 1.17 | Sr 67% | 1.84 | −0.14 | −7.37 | −1.89 |
| 10 | 1.22 | Sr 64% | −1.34 | −2.05 | −0.72 | −1.37 |
| 11 | 1.26 | Sr 50% | 2.87 | −10.96 | −2.62 | −3.57 |
| 12 | 1.31 | Sr 57% | −0.80 | −1.72 | −0.60 | −1.04 |
| 13 | 1.39 | Sr 61% | 6.62 | −6.29 | −5.68 | −1.79 |
| 14 | 1.46 | Sr 52% | 2.44 | −4.26 | −2.38 | −1.40 |
| 15 | 1.48 | Sr 58% | −1.94 | 2.29 | 0.25 | 0.20 |
| 16 | 1.57 | Sr 68% | 0.58 | 0.48 | 0.79 | 0.62 |
| 17 | 1.60 | Sr 69% | −1.68 | 1.16 | 0.18 | −0.11 |
| 18 | 1.65 | Sr 76% | 0.58 | 1.78 | 1.33 | 1.23 |
| 19 | 1.68 | Sr 55% | −1.03 | 0.65 | 0.83 | 0.15 |
| 20 | 1.72 | Sr 71% | 0.24 | 1.83 | 0.36 | 0.81 |
| 21 | 1.75 | Sr 94% | −1.35 | 2.15 | 1.64 | 0.81 |
| 22 | 1.80 | Sr 80% | 0.05 | 1.41 | 0.61 | 0.69 |
| 23 | 1.82 | Sr 83% | 1.24 | 1.13 | 0.98 | 1.12 |
| 24 | 1.87 | Sr 73% | −0.04 | 2.07 | 0.28 | 0.77 |
| 25 | 1.92 | Sr 72% | 0.74 | 0.75 | 0.54 | 0.68 |
| 26 | 1.97 | Sr 74% | 0.78 | 1.82 | 0.99 | 1.20 |
| 27 | 1.99 | Sr 84% | 0.92 | 1.67 | 0.18 | 0.92 |
| 28 | 2.01 | Sr 79% | 1.10 | 2.22 | 0.12 | 1.15 |
| 29 | 2.03 | Sr 76% | 1.12 | 1.67 | 0.11 | 0.97 |
| 30 | 2.08 | Sr 63% | 1.98 | 0.70 | 0.35 | 1.01 |
| 31 | 2.10 | Sr 73% | 1.65 | 1.42 | 1.38 | 1.48 |
| 32 | 2.12 | Sr 76% | 0.84 | 2.16 | 0.71 | 1.24 |
| 33 | 2.15 | Sr 58% | 1.28 | 0.82 | 0.33 | 0.81 |
| 34 | 2.17 | Sr 67% | 1.07 | 1.67 | 0.82 | 1.19 |
| 35 | 2.24 | Sr 74% | 1.21 | 0.90 | 1.11 | 1.07 |
| 36 | 2.27 | Sr 61% | 0.18 | 1.66 | 0.83 | 0.89 |
| 37 | 2.30 | Sr 68% | 1.75 | 1.02 | 1.03 | 1.27 |
| 38 | 2.33 | Sr 76% | 2.07 | 0.77 | 0.66 | 1.16 |
| 39 | 2.35 | Sr 76% | 1.51 | 1.24 | 0.85 | 1.20 |
| 40 | 2.37 | Sr 69% | 1.98 | 1.41 | 0.62 | 1.34 |
| 41 | 2.39 | Sr 75% | 2.53 | 1.51 | 1.12 | 1.72 |
| 42 | 2.44 | Sr 72% | 1.70 | 1.00 | 1.06 | 1.25 |
| 43 | 2.44 | Sr 67% | 1.76 | 1.23 | 1.28 | 1.42 |
| 44 | 2.48 | Sr 66% | 1.50 | 0.98 | 0.85 | 1.11 |
| 45 | 2.48 | Sr 69% | 2.06 | 0.84 | 0.80 | 1.23 |
| 46 | 2.53 | Sr 72% | 2.08 | 1.79 | 0.90 | 1.59 |
| 47 | 2.53 | Sr 62% | 1.48 | 1.10 | 0.42 | 1.00 |
| 48 | 2.55 | Sr 70% | 1.92 | 1.64 | 1.21 | 1.59 |
| 49 | 2.56 | Sr 53% | 2.37 | 1.38 | 0.91 | 1.56 |
| 50 | 2.57 | Sr 64% | 2.09 | 1.30 | 1.06 | 1.49 |
| 51 | 2.59 | Sr 63% | 1.87 | 1.04 | 0.58 | 1.16 |
| 52 | 2.60 | Sr 68% | 1.66 | 0.76 | 1.22 | 1.21 |
| 53 | 2.63 | Sr 57% | 1.81 | 1.15 | 0.99 | 1.32 |
| 54 | 2.65 | Sr 59% | 1.87 | 1.29 | 1.36 | 1.50 |
| 55 | 2.69 | Sr 69% | 1.98 | 1.60 | 1.45 | 1.68 |
| 56 | 2.74 | Sr 71% | 1.50 | 1.43 | 0.94 | 1.29 |
| 57 | 2.75 | Sr 67% | 0.98 | 0.96 | 1.10 | 1.01 |
| 58 | 2.77 | Sr 65% | 2.21 | 1.24 | 1.11 | 1.52 |
| 59 | 2.81 | Sr 77% | 1.42 | 1.06 | 0.90 | 1.13 |
| 60 | 2.81 | Sr 72% | 1.42 | 1.06 | 0.90 | 1.13 |
| 61 | 2.82 | Sr 71% | 1.42 | 1.06 | 0.90 | 1.13 |
| 62 | 2.84 | Sr 71% | 1.21 | 0.94 | 1.12 | 1.09 |
| 63 | 2.86 | Sr 76% | 0.75 | 1.50 | 1.00 | 1.09 |
| 64 | 2.88 | Sr 65% | 1.76 | 1.08 | 0.63 | 1.16 |
| 65 | 2.89 | Sr 67% | 1.62 | 0.64 | 1.00 | 1.08 |
| 66 | 2.91 | Sr 55% | 1.58 | 0.97 | 0.59 | 1.05 |
| 67 | 2.93 | Sr 69% | 1.73 | 1.12 | 1.42 | 1.42 |
| 68 | 2.96 | Sr 64% | 1.85 | 1.26 | 1.22 | 1.44 |
| 69 | 2.97 | Sr 69% | 2.00 | 1.18 | 1.32 | 1.50 |
| 70 | 3.05 | Sr 74% | 0.83 | 1.55 | 1.56 | 1.31 |
| 71 | 3.09 | Sr 75% | 1.76 | 2.08 | 1.53 | 1.79 |
| 72 | 3.11 | Sr 70% | 1.15 | 1.39 | 1.17 | 1.24 |
| 73 | 3.14 | Sr 77% | 1.71 | 0.99 | 0.82 | 1.18 |
| 74 | 3.17 | Sr 64% | 1.39 | 1.39 | 1.68 | 1.48 |
| 75 | 3.22 | Sr 67% | 1.29 | 2.04 | 1.15 | 1.49 |
| 76 | 3.23 | Sr 79% | 0.89 | 1.74 | 1.09 | 1.24 |
| 77 | 3.25 | Sr 63% | 1.46 | 1.94 | 1.23 | 1.54 |
| 78 | 3.32 | Sr 64% | 1.48 | 1.79 | 1.05 | 1.44 |
| 79 | 3.34 | Sr 74% | 0.83 | 1.21 | 0.89 | 0.97 |
| 80 | 3.38 | Sr 61% | 0.95 | 1.54 | 0.80 | 1.09 |
| 81 | 3.39 | Sr 65% | 0.73 | 1.02 | 0.66 | 0.80 |
| 82 | 3.44 | Sr 57% | 1.65 | 1.72 | 0.85 | 1.41 |
| 83 | 3.49 | Sr 70% | 1.64 | 1.09 | 1.20 | 1.31 |
| 84 | 3.50 | Sr 62% | 1.39 | 1.18 | 0.85 | 1.14 |
| 85 | 3.53 | Sr 67% | 1.39 | 1.14 | 0.70 | 1.08 |
| 86 | 3.55 | Sr 60% | 1.03 | 1.40 | 0.94 | 1.12 |
| 87 | 3.61 | Sr 55% | 1.43 | 1.42 | 1.21 | 1.35 |
| 88 | 3.63 | Sr 49% | 1.47 | 1.73 | 1.57 | 1.59 |
| 89 | 3.65 | Sr 54% | 1.14 | 1.53 | 1.07 | 1.24 |
| 90 | 3.65 | Sr 58% | 1.14 | 1.53 | 1.07 | 1.24 |
| 91 | 3.69 | Sr 57% | 1.08 | 1.31 | 1.16 | 1.18 |
| 92 | 3.72 | Sr 39% | 1.88 | 1.41 | 1.73 | 1.68 |
| 93 | 3.77 | Sr 47% | 1.39 | 1.61 | 1.45 | 1.48 |
| 94 | 3.79 | Ge 36% | 1.79 | 1.68 | 1.81 | 1.76 |
| 95 | 3.80 | Ge 48% | 1.17 | 1.40 | 2.12 | 1.56 |
| 96 | 3.85 | Ge 49% | 1.12 | 2.01 | 1.28 | 1.47 |
| 97 | 3.85 | Sr 45% | 1.35 | 1.74 | 1.14 | 1.41 |
| 98 | 3.88 | Ge 43% | 1.97 | 1.57 | 1.46 | 1.67 |
| 99 | 3.89 | Sr 51% | 1.72 | 1.58 | 1.31 | 1.53 |
| 100 | 3.92 | Ge 35% | 2.69 | 2.09 | 1.72 | 2.17 |
| 101 | 3.94 | Sr 44% | 1.65 | 1.60 | 1.34 | 1.53 |
| 102 | 3.94 | Sr 53% | 1.65 | 1.60 | 1.34 | 1.53 |
| 103 | 3.96 | Sr 50% | 1.77 | 1.58 | 1.41 | 1.59 |
| 104 | 3.97 | Sr 47% | 1.30 | 1.46 | 1.11 | 1.29 |
| 105 | 3.99 | Sr 64% | 1.71 | 1.47 | 1.14 | 1.44 |
| 106 | 4.00 | Sr 56% | 1.39 | 1.31 | 1.50 | 1.40 |
| 107 | 4.01 | Sr 53% | 1.82 | 1.48 | 1.29 | 1.53 |
| 108 | 4.04 | Sr 44% | 2.19 | 1.22 | 1.02 | 1.48 |
| 109 | 4.05 | Sr 53% | 2.21 | 0.98 | 1.39 | 1.52 |
| 110 | 4.08 | Sr 39% | 2.22 | 1.29 | 1.14 | 1.55 |
| 111 | 4.10 | Ge 50% | 1.89 | 0.91 | 1.55 | 1.45 |
| 112 | 4.12 | Ge 56% | 1.05 | 1.13 | 1.52 | 1.24 |
| 113 | 4.13 | Sr 43% | 2.25 | 1.43 | 1.54 | 1.74 |
| 114 | 4.16 | Sr 50% | 2.04 | 1.64 | 1.10 | 1.60 |
| 115 | 4.17 | Ge 47% | 1.51 | 1.86 | 1.07 | 1.48 |
| 116 | 4.20 | Sr 48% | 1.69 | 1.50 | 1.37 | 1.52 |
| 117 | 4.21 | Sr 47% | 1.71 | 1.75 | 1.31 | 1.59 |
| 118 | 4.25 | Sr 64% | 1.88 | 1.40 | 0.83 | 1.37 |
| 119 | 4.28 | Sr 50% | 2.31 | 1.26 | 1.37 | 1.65 |
| 120 | 4.31 | Ge 54% | 1.57 | 1.81 | 1.03 | 1.47 |
| 121 | 4.32 | Ge 41% | 2.17 | 1.44 | 1.60 | 1.73 |
| 122 | 4.32 | Ge 52% | 2.17 | 1.44 | 1.60 | 1.73 |
| 123 | 4.35 | Ge 43% | 2.05 | 1.52 | 1.41 | 1.66 |
| 124 | 4.37 | Ge 50% | 1.92 | 1.54 | 1.49 | 1.65 |
| 125 | 4.40 | Sr 48% | 2.29 | 1.61 | 1.53 | 1.81 |
| 126 | 4.47 | Ge 44% | 2.13 | 1.57 | 1.39 | 1.70 |
| 127 | 4.47 | Sr 46% | 1.96 | 1.61 | 1.48 | 1.68 |
| 128 | 4.49 | Ge 50% | 2.47 | 1.44 | 1.32 | 1.74 |
| 129 | 4.52 | Sr 41% | 2.35 | 1.31 | 1.59 | 1.75 |
| 130 | 4.55 | Sr 45% | 2.16 | 1.70 | 1.85 | 1.90 |
| 131 | 4.58 | Sr 41% | 2.87 | 1.77 | 1.47 | 2.04 |
| 132 | 4.62 | Sr 47% | 2.59 | 1.54 | 1.77 | 1.97 |
| 133 | 4.65 | Sr 48% | 3.13 | 1.18 | 1.32 | 1.87 |
| 134 | 4.67 | Sr 47% | 2.86 | 1.29 | 1.24 | 1.80 |
| 135 | 4.68 | Sr 37% | 2.65 | 1.32 | 1.64 | 1.87 |
| 136 | 4.70 | Sr 45% | 2.80 | 1.29 | 1.38 | 1.83 |
| 137 | 4.73 | Sr 35% | 2.48 | 1.37 | 1.58 | 1.81 |
| 138 | 4.75 | Sr 41% | 2.57 | 1.24 | 1.50 | 1.77 |
| 139 | 4.77 | Sr 70% | 2.01 | 1.36 | 1.33 | 1.57 |
| 140 | 4.81 | Ge 52% | 2.30 | 1.25 | 1.13 | 1.56 |
| 141 | 4.84 | Sr 42% | 2.47 | 1.48 | 1.49 | 1.81 |
| 142 | 4.86 | Cl 51% | 2.75 | 1.61 | 1.95 | 2.10 |
| 143 | 4.92 | Cl 47% | 2.68 | 1.86 | 1.86 | 2.13 |
| 144 | 4.96 | Sr 53% | 1.86 | 1.78 | 1.22 | 1.62 |
| 145 | 4.98 | Sr 59% | 1.89 | 1.79 | 1.61 | 1.76 |
| 146 | 5.00 | Cl 45% | 2.46 | 1.75 | 1.38 | 1.86 |
| 147 | 5.00 | Cl 45% | 2.46 | 1.75 | 1.38 | 1.86 |
| 148 | 5.04 | Cl 40% | 2.55 | 1.42 | 1.33 | 1.77 |
| 149 | 5.08 | Cl 53% | 2.73 | 1.86 | 1.67 | 2.09 |
| 150 | 5.10 | Sr 38% | 2.23 | 1.92 | 1.23 | 1.79 |
| 151 | 5.16 | Sr 38% | 2.28 | 1.43 | 1.13 | 1.62 |
| 152 | 5.18 | Cl 47% | 2.78 | 1.44 | 1.40 | 1.87 |
| 153 | 5.23 | Cl 54% | 2.57 | 1.58 | 1.38 | 1.84 |
| 154 | 5.25 | Cl 58% | 2.88 | 1.29 | 1.41 | 1.86 |
| 155 | 5.30 | Cl 63% | 2.76 | 1.77 | 0.96 | 1.83 |
| 156 | 5.34 | Cl 68% | 3.65 | 1.24 | 0.75 | 1.88 |
| 157 | 5.38 | Cl 59% | 2.79 | 1.08 | 1.30 | 1.72 |
| 158 | 5.40 | Cl 81% | 3.25 | 1.58 | 1.05 | 1.96 |
| 159 | 5.42 | Cl 76% | 2.59 | 1.65 | 0.98 | 1.74 |
| 160 | 5.51 | Cl 84% | 4.02 | 1.00 | 0.60 | 1.87 |
| 161 | 5.53 | Cl 79% | 3.53 | 1.46 | 0.69 | 1.89 |
| 162 | 5.54 | Cl 81% | 4.18 | 0.94 | 0.47 | 1.86 |

Over the whole mesh, with the branches numbered by frequency at each wave vector:

| Branch | Range (THz) | Mean γ | Its standard deviation | Heat capacity at 300 K (k) | Mostly |
| --- | --- | --- | --- | --- | --- |
| 1 | 0.22 to 0.91 | −3.36 | 3.20 | 0.999 | Sr 66% |
| 2 | 0.24 to 0.95 | −2.44 | 2.65 | 0.999 | Sr 66% |
| 3 | 0.33 to 1.01 | −1.99 | 1.99 | 0.998 | Sr 69% |
| 4 | 0.77 to 1.07 | −2.27 | 1.85 | 0.998 | Sr 68% |
| 5 | 0.86 to 1.12 | −1.86 | 1.60 | 0.998 | Sr 69% |
| 6 | 0.96 to 1.20 | −1.58 | 1.39 | 0.997 | Sr 68% |
| 7 | 0.99 to 1.25 | −1.78 | 1.22 | 0.997 | Sr 69% |
| 8 | 1.09 to 1.33 | −1.19 | 1.03 | 0.997 | Sr 67% |
| 9 | 1.16 to 1.37 | −1.10 | 0.97 | 0.997 | Sr 66% |
| 10 | 1.20 to 1.40 | −0.81 | 0.99 | 0.996 | Sr 66% |
| 11 | 1.26 to 1.45 | −0.76 | 1.16 | 0.996 | Sr 65% |
| 12 | 1.29 to 1.49 | −0.40 | 0.88 | 0.996 | Sr 65% |
| 13 | 1.35 to 1.55 | −0.23 | 0.87 | 0.996 | Sr 63% |
| 14 | 1.40 to 1.62 | 0.17 | 0.75 | 0.995 | Sr 63% |
| 15 | 1.46 to 1.65 | 0.46 | 0.59 | 0.995 | Sr 64% |
| 16 | 1.50 to 1.68 | 0.50 | 0.48 | 0.995 | Sr 65% |
| 17 | 1.54 to 1.72 | 0.58 | 0.49 | 0.994 | Sr 66% |
| 18 | 1.59 to 1.74 | 0.68 | 0.37 | 0.994 | Sr 67% |
| 19 | 1.64 to 1.79 | 0.84 | 0.32 | 0.994 | Sr 68% |
| 20 | 1.68 to 1.83 | 0.89 | 0.35 | 0.993 | Sr 69% |
| 21 | 1.73 to 1.86 | 0.95 | 0.34 | 0.993 | Sr 71% |
| 22 | 1.77 to 1.88 | 0.93 | 0.29 | 0.993 | Sr 71% |
| 23 | 1.80 to 1.90 | 0.92 | 0.28 | 0.993 | Sr 71% |
| 24 | 1.84 to 1.94 | 0.99 | 0.25 | 0.992 | Sr 71% |
| 25 | 1.86 to 1.95 | 0.98 | 0.25 | 0.992 | Sr 73% |
| 26 | 1.87 to 1.99 | 1.03 | 0.25 | 0.992 | Sr 72% |
| 27 | 1.89 to 2.02 | 1.06 | 0.20 | 0.992 | Sr 72% |
| 28 | 1.94 to 2.05 | 1.04 | 0.23 | 0.992 | Sr 72% |
| 29 | 1.96 to 2.07 | 1.04 | 0.20 | 0.991 | Sr 70% |
| 30 | 1.98 to 2.10 | 1.15 | 0.24 | 0.991 | Sr 71% |
| 31 | 2.02 to 2.13 | 1.20 | 0.23 | 0.991 | Sr 71% |
| 32 | 2.04 to 2.16 | 1.20 | 0.23 | 0.991 | Sr 71% |
| 33 | 2.06 to 2.19 | 1.28 | 0.27 | 0.990 | Sr 70% |
| 34 | 2.10 to 2.21 | 1.27 | 0.26 | 0.990 | Sr 70% |
| 35 | 2.12 to 2.24 | 1.28 | 0.21 | 0.990 | Sr 70% |
| 36 | 2.16 to 2.27 | 1.29 | 0.20 | 0.990 | Sr 70% |
| 37 | 2.20 to 2.29 | 1.31 | 0.21 | 0.989 | Sr 70% |
| 38 | 2.23 to 2.34 | 1.29 | 0.18 | 0.989 | Sr 70% |
| 39 | 2.27 to 2.37 | 1.31 | 0.16 | 0.989 | Sr 70% |
| 40 | 2.31 to 2.39 | 1.33 | 0.16 | 0.988 | Sr 70% |
| 41 | 2.34 to 2.42 | 1.33 | 0.16 | 0.988 | Sr 70% |
| 42 | 2.36 to 2.44 | 1.30 | 0.15 | 0.988 | Sr 69% |
| 43 | 2.39 to 2.47 | 1.30 | 0.17 | 0.987 | Sr 69% |
| 44 | 2.42 to 2.49 | 1.31 | 0.16 | 0.987 | Sr 68% |
| 45 | 2.45 to 2.52 | 1.30 | 0.15 | 0.987 | Sr 67% |
| 46 | 2.47 to 2.55 | 1.31 | 0.17 | 0.987 | Sr 67% |
| 47 | 2.50 to 2.57 | 1.33 | 0.15 | 0.986 | Sr 68% |
| 48 | 2.52 to 2.59 | 1.30 | 0.16 | 0.986 | Sr 68% |
| 49 | 2.54 to 2.61 | 1.31 | 0.15 | 0.986 | Sr 66% |
| 50 | 2.57 to 2.63 | 1.31 | 0.20 | 0.986 | Sr 66% |
| 51 | 2.60 to 2.67 | 1.34 | 0.15 | 0.985 | Sr 66% |
| 52 | 2.62 to 2.68 | 1.37 | 0.14 | 0.985 | Sr 68% |
| 53 | 2.63 to 2.72 | 1.36 | 0.14 | 0.985 | Sr 68% |
| 54 | 2.66 to 2.74 | 1.40 | 0.13 | 0.985 | Sr 69% |
| 55 | 2.68 to 2.76 | 1.39 | 0.14 | 0.984 | Sr 69% |
| 56 | 2.71 to 2.77 | 1.40 | 0.13 | 0.984 | Sr 69% |
| 57 | 2.73 to 2.80 | 1.37 | 0.14 | 0.984 | Sr 69% |
| 58 | 2.74 to 2.82 | 1.37 | 0.15 | 0.984 | Sr 69% |
| 59 | 2.77 to 2.84 | 1.36 | 0.15 | 0.983 | Sr 69% |
| 60 | 2.78 to 2.86 | 1.33 | 0.14 | 0.983 | Sr 69% |
| 61 | 2.81 to 2.89 | 1.32 | 0.15 | 0.983 | Sr 70% |
| 62 | 2.83 to 2.91 | 1.29 | 0.19 | 0.983 | Sr 70% |
| 63 | 2.84 to 2.93 | 1.27 | 0.14 | 0.982 | Sr 71% |
| 64 | 2.87 to 2.95 | 1.25 | 0.14 | 0.982 | Sr 70% |
| 65 | 2.89 to 2.97 | 1.26 | 0.13 | 0.982 | Sr 69% |
| 66 | 2.91 to 3.00 | 1.32 | 0.17 | 0.982 | Sr 70% |
| 67 | 2.94 to 3.02 | 1.34 | 0.18 | 0.981 | Sr 70% |
| 68 | 2.95 to 3.06 | 1.33 | 0.15 | 0.981 | Sr 71% |
| 69 | 2.97 to 3.08 | 1.34 | 0.17 | 0.981 | Sr 71% |
| 70 | 3.00 to 3.11 | 1.36 | 0.17 | 0.980 | Sr 71% |
| 71 | 3.04 to 3.13 | 1.33 | 0.18 | 0.980 | Sr 71% |
| 72 | 3.07 to 3.15 | 1.26 | 0.14 | 0.980 | Sr 70% |
| 73 | 3.11 to 3.21 | 1.24 | 0.14 | 0.979 | Sr 69% |
| 74 | 3.12 to 3.22 | 1.20 | 0.19 | 0.979 | Sr 70% |
| 75 | 3.16 to 3.26 | 1.23 | 0.27 | 0.978 | Sr 67% |
| 76 | 3.20 to 3.28 | 1.14 | 0.17 | 0.978 | Sr 68% |
| 77 | 3.21 to 3.30 | 1.10 | 0.19 | 0.978 | Sr 67% |
| 78 | 3.23 to 3.34 | 1.11 | 0.18 | 0.977 | Sr 66% |
| 79 | 3.26 to 3.36 | 1.15 | 0.20 | 0.977 | Sr 64% |
| 80 | 3.29 to 3.39 | 1.07 | 0.18 | 0.977 | Sr 64% |
| 81 | 3.31 to 3.44 | 1.15 | 0.17 | 0.976 | Sr 64% |
| 82 | 3.35 to 3.47 | 1.19 | 0.15 | 0.976 | Sr 62% |
| 83 | 3.35 to 3.49 | 1.21 | 0.17 | 0.975 | Sr 62% |
| 84 | 3.37 to 3.52 | 1.24 | 0.18 | 0.975 | Sr 60% |
| 85 | 3.41 to 3.54 | 1.24 | 0.17 | 0.975 | Sr 59% |
| 86 | 3.42 to 3.58 | 1.27 | 0.19 | 0.974 | Sr 57% |
| 87 | 3.45 to 3.60 | 1.32 | 0.17 | 0.974 | Sr 55% |
| 88 | 3.49 to 3.63 | 1.36 | 0.17 | 0.973 | Sr 53% |
| 89 | 3.51 to 3.65 | 1.34 | 0.15 | 0.973 | Sr 53% |
| 90 | 3.55 to 3.67 | 1.36 | 0.16 | 0.973 | Sr 53% |
| 91 | 3.56 to 3.70 | 1.34 | 0.13 | 0.972 | Sr 52% |
| 92 | 3.59 to 3.73 | 1.38 | 0.15 | 0.972 | Sr 50% |
| 93 | 3.62 to 3.79 | 1.40 | 0.17 | 0.971 | Sr 49% |
| 94 | 3.65 to 3.80 | 1.44 | 0.18 | 0.971 | Sr 49% |
| 95 | 3.67 to 3.82 | 1.48 | 0.16 | 0.971 | Sr 47% |
| 96 | 3.68 to 3.84 | 1.48 | 0.16 | 0.970 | Sr 47% |
| 97 | 3.72 to 3.87 | 1.48 | 0.16 | 0.970 | Sr 47% |
| 98 | 3.77 to 3.88 | 1.54 | 0.15 | 0.969 | Sr 46% |
| 99 | 3.79 to 3.90 | 1.52 | 0.17 | 0.969 | Sr 47% |
| 100 | 3.82 to 3.92 | 1.56 | 0.16 | 0.969 | Sr 46% |
| 101 | 3.84 to 3.95 | 1.56 | 0.15 | 0.968 | Sr 46% |
| 102 | 3.86 to 3.96 | 1.60 | 0.17 | 0.968 | Sr 45% |
| 103 | 3.88 to 3.98 | 1.55 | 0.15 | 0.968 | Sr 46% |
| 104 | 3.90 to 4.00 | 1.60 | 0.16 | 0.967 | Sr 44% |
| 105 | 3.94 to 4.02 | 1.60 | 0.16 | 0.967 | Sr 44% |
| 106 | 3.95 to 4.04 | 1.53 | 0.13 | 0.967 | Sr 46% |
| 107 | 3.98 to 4.05 | 1.53 | 0.13 | 0.966 | Sr 46% |
| 108 | 4.01 to 4.07 | 1.51 | 0.11 | 0.966 | Sr 46% |
| 109 | 4.03 to 4.09 | 1.51 | 0.11 | 0.966 | Sr 46% |
| 110 | 4.04 to 4.12 | 1.51 | 0.13 | 0.965 | Sr 45% |
| 111 | 4.06 to 4.14 | 1.55 | 0.12 | 0.965 | Sr 46% |
| 112 | 4.09 to 4.17 | 1.57 | 0.15 | 0.965 | Sr 44% |
| 113 | 4.11 to 4.19 | 1.57 | 0.12 | 0.964 | Sr 46% |
| 114 | 4.13 to 4.23 | 1.53 | 0.14 | 0.964 | Sr 47% |
| 115 | 4.15 to 4.25 | 1.48 | 0.12 | 0.963 | Sr 49% |
| 116 | 4.17 to 4.27 | 1.52 | 0.12 | 0.963 | Sr 47% |
| 117 | 4.19 to 4.28 | 1.53 | 0.12 | 0.963 | Sr 45% |
| 118 | 4.21 to 4.30 | 1.53 | 0.10 | 0.962 | Sr 46% |
| 119 | 4.24 to 4.32 | 1.57 | 0.11 | 0.962 | Sr 45% |
| 120 | 4.27 to 4.35 | 1.56 | 0.12 | 0.961 | Sr 44% |
| 121 | 4.30 to 4.38 | 1.61 | 0.12 | 0.961 | Sr 44% |
| 122 | 4.33 to 4.41 | 1.72 | 0.13 | 0.960 | Sr 40% |
| 123 | 4.35 to 4.45 | 1.72 | 0.09 | 0.960 | Ge 40% |
| 124 | 4.39 to 4.47 | 1.71 | 0.08 | 0.959 | Ge 42% |
| 125 | 4.41 to 4.50 | 1.71 | 0.07 | 0.959 | Sr 42% |
| 126 | 4.43 to 4.52 | 1.71 | 0.08 | 0.958 | Sr 42% |
| 127 | 4.45 to 4.54 | 1.75 | 0.09 | 0.958 | Ge 41% |
| 128 | 4.48 to 4.55 | 1.73 | 0.08 | 0.958 | Sr 42% |
| 129 | 4.51 to 4.57 | 1.78 | 0.07 | 0.957 | Sr 41% |
| 130 | 4.54 to 4.61 | 1.77 | 0.07 | 0.957 | Sr 42% |
| 131 | 4.56 to 4.63 | 1.79 | 0.10 | 0.956 | Sr 43% |
| 132 | 4.59 to 4.66 | 1.76 | 0.07 | 0.956 | Sr 44% |
| 133 | 4.61 to 4.69 | 1.75 | 0.08 | 0.955 | Sr 44% |
| 134 | 4.64 to 4.71 | 1.73 | 0.08 | 0.955 | Sr 45% |
| 135 | 4.66 to 4.73 | 1.75 | 0.10 | 0.954 | Sr 44% |
| 136 | 4.70 to 4.75 | 1.79 | 0.10 | 0.954 | Sr 43% |
| 137 | 4.72 to 4.77 | 1.75 | 0.09 | 0.953 | Sr 45% |
| 138 | 4.74 to 4.79 | 1.76 | 0.10 | 0.953 | Sr 45% |
| 139 | 4.77 to 4.82 | 1.75 | 0.10 | 0.952 | Sr 46% |
| 140 | 4.79 to 4.85 | 1.77 | 0.13 | 0.952 | Sr 45% |
| 141 | 4.80 to 4.88 | 1.80 | 0.11 | 0.951 | Sr 43% |
| 142 | 4.82 to 4.93 | 1.79 | 0.13 | 0.951 | Sr 43% |
| 143 | 4.85 to 4.94 | 1.88 | 0.12 | 0.951 | Sr 40% |
| 144 | 4.88 to 4.97 | 1.89 | 0.14 | 0.950 | Sr 40% |
| 145 | 4.89 to 4.99 | 1.86 | 0.14 | 0.950 | Sr 41% |
| 146 | 4.92 to 5.02 | 1.81 | 0.13 | 0.949 | Sr 39% |
| 147 | 4.97 to 5.06 | 1.79 | 0.16 | 0.948 | Sr 39% |
| 148 | 5.00 to 5.10 | 1.76 | 0.19 | 0.947 | Sr 37% |
| 149 | 5.02 to 5.15 | 1.80 | 0.21 | 0.946 | Cl 38% |
| 150 | 5.07 to 5.19 | 1.76 | 0.18 | 0.946 | Cl 37% |
| 151 | 5.12 to 5.22 | 1.78 | 0.16 | 0.945 | Cl 40% |
| 152 | 5.18 to 5.25 | 1.94 | 0.12 | 0.944 | Cl 54% |
| 153 | 5.20 to 5.32 | 1.94 | 0.11 | 0.943 | Cl 59% |
| 154 | 5.25 to 5.34 | 1.95 | 0.10 | 0.942 | Cl 63% |
| 155 | 5.30 to 5.38 | 1.94 | 0.07 | 0.941 | Cl 67% |
| 156 | 5.33 to 5.45 | 1.91 | 0.07 | 0.940 | Cl 71% |
| 157 | 5.37 to 5.48 | 1.91 | 0.08 | 0.940 | Cl 72% |
| 158 | 5.41 to 5.55 | 1.89 | 0.08 | 0.938 | Cl 73% |
| 159 | 5.42 to 5.60 | 1.88 | 0.06 | 0.937 | Cl 76% |
| 160 | 5.51 to 5.69 | 1.85 | 0.04 | 0.936 | Cl 76% |
| 161 | 5.52 to 5.93 | 1.79 | 0.07 | 0.934 | Cl 68% |
| 162 | 5.54 to 6.24 | 1.67 | 0.10 | 0.930 | Cl 59% |

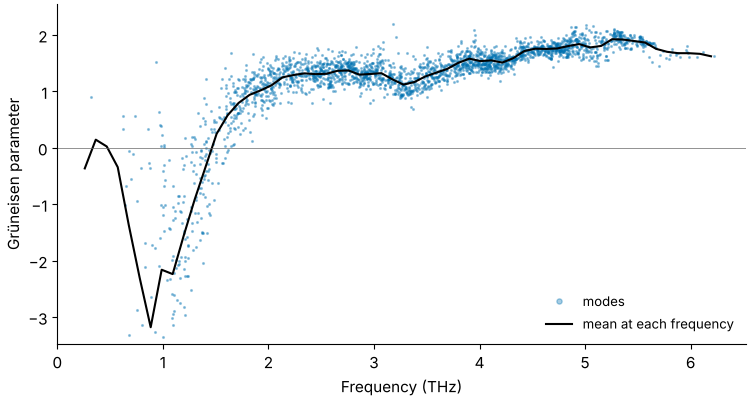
The volume Grüneisen parameters of 2,500 modes of S11 picked at random from the mesh, of which 19 lie outside the plot. A positive one softens as the crystal swells. Modes with a negative one hold 7.2% of the heat capacity at 300 K.

#### Expansion to first order

Warming at a fixed cell builds up a thermal pressure, positive in compression, whose slope with temperature is Σ c·γᵢ/V over the modes, where c is a mode's heat capacity. Letting the cell yield turns that into α = S·Σ c·γ/V. At 300 K, Cv = 2.9201 k per atom and V = 31.176 Å³ per atom, so Cv/V = 1.2932 MPa/K.

| Direction | γ, weighted by heat capacity | Thermal pressure's slope (MPa/K) | α (10⁻⁶/K) |
| --- | --- | --- | --- |
| xx | 1.643 | 2.124 | 22.38 |
| yy | 1.112 | 1.438 | 12.66 |
| zz | 0.780 | 1.009 | 3.40 |
| yz | 0.394 | 0.510 | 17.14 |
| xz | −0.296 | −0.383 | −10.03 |
| xy | 0.018 | 0.023 | −2.78 |

The first three add up to a volume coefficient of 38.4×10⁻⁶/K, and the shears are engineering strains. The tensor's principal values are −2.2, 15.8, 24.9×10⁻⁶/K. Zero-point motion alone swells the static cell by 0.44% in volume. The heat capacity at constant pressure adds T·V·α·C·α, which is 0.0553 k per atom at 300 K.

| T (K) | γ = αBV/Cv | α along a (10⁻⁶/K) | along b | along c | α volume | Volume over the static one (%) | Cp (J/(K mol of atoms)) |
| --- | --- | --- | --- | --- | --- | --- | --- |
| 30 | −0.200 | 4.01 | 0.45 | −5.93 | −2.39 | 0.433 | 5.583 |
| 40 | 0.175 | 6.66 | 2.78 | −4.89 | 3.35 | 0.434 | 8.921 |
| 50 | 0.371 | 9.31 | 4.99 | −3.41 | 9.45 | 0.440 | 11.907 |
| 75 | 0.577 | 14.43 | 8.92 | −0.36 | 21.12 | 0.479 | 17.123 |
| 100 | 0.652 | 17.45 | 11.06 | 1.42 | 27.81 | 0.541 | 19.995 |
| 125 | 0.687 | 19.21 | 12.27 | 2.43 | 31.65 | 0.616 | 21.639 |
| 150 | 0.706 | 20.29 | 12.99 | 3.04 | 33.99 | 0.698 | 22.649 |
| 200 | 0.725 | 21.47 | 13.76 | 3.69 | 36.51 | 0.875 | 23.774 |
| 250 | 0.734 | 22.05 | 14.14 | 4.02 | 37.74 | 1.061 | 24.369 |
| 300 | 0.739 | 22.38 | 14.35 | 4.20 | 38.44 | 1.252 | 24.739 |
| 350 | 0.742 | 22.58 | 14.48 | 4.31 | 38.86 | 1.445 | 24.998 |
| 400 | 0.743 | 22.71 | 14.57 | 4.38 | 39.14 | 1.640 | 25.197 |
| 450 | 0.745 | 22.80 | 14.63 | 4.43 | 39.34 | 1.837 | 25.360 |
| 500 | 0.746 | 22.87 | 14.67 | 4.46 | 39.47 | 2.034 | 25.500 |
| 600 | 0.747 | 22.95 | 14.72 | 4.51 | 39.66 | 2.429 | 25.740 |
| 700 | 0.748 | 23.00 | 14.76 | 4.54 | 39.77 | 2.827 | 25.951 |
| 800 | 0.748 | 23.04 | 14.78 | 4.56 | 39.84 | 3.225 | 26.145 |
| 900 | 0.748 | 23.06 | 14.79 | 4.57 | 39.89 | 3.623 | 26.330 |
| 1000 | 0.749 | 23.08 | 14.80 | 4.58 | 39.92 | 4.022 | 26.509 |

Under 30 K the mesh is too coarse for the few modes that count.

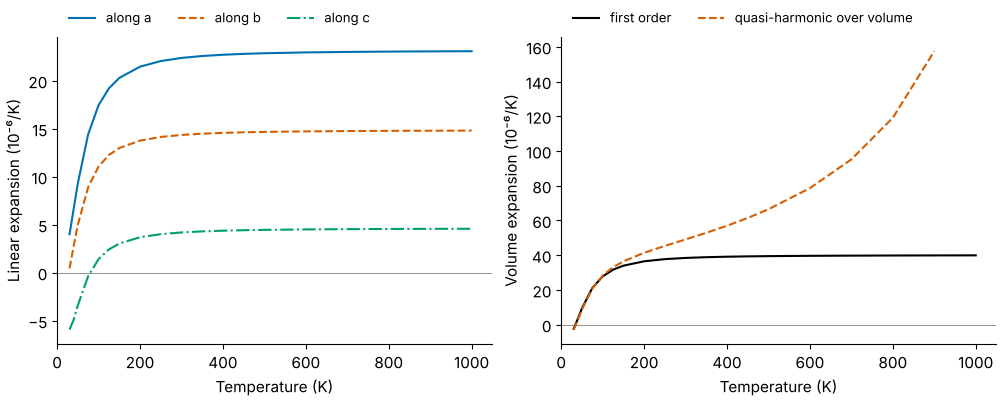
The coefficients of thermal expansion of S11, along the conventional cell's axes to first order (left) and of its volume (right). The quasi-harmonic curve ends where its least free energy leaves the volumes in the fit, or at 1,000 K.

#### The quasi-harmonic approximation over volume

At each of these volumes the cell's shape and the atoms were relaxed in the static potential, and the phonons were calculated again. Energies are in meV per atom, the static one being measured from the static minimum.

| Change (%) | Volume (Å³/atom) | Static energy | Static pressure (GPa) | Lowest mode (THz) | Mean (THz) | Phonons' free energy at 0 K | 300 K | 600 K | 900 K | In the fit |
| --- | --- | --- | --- | --- | --- | --- | --- | --- | --- | --- |
| −3.5 | 30.085 | 2.75 | 0.979 | 0.23 | 3.496 | 21.69 | −50.61 | −210.45 | −410.49 | no |
| −2.0 | 30.552 | 0.57 | 0.516 | 0.23 | 3.430 | 21.28 | −52.07 | −213.30 | −414.75 | no |
| −1.0 | 30.864 | 0.25 | 0.253 | 0.22 | 3.380 | 20.97 | −53.76 | −216.66 | −419.78 | yes |
| 0.0 | 31.176 | 0.00 | 0.000 | 0.22 | 3.347 | 20.77 | −54.23 | −217.55 | −421.10 | yes |
| 1.0 | 31.488 | 0.24 | −0.245 | 0.22 | 3.313 | 20.55 | −54.86 | −218.78 | −422.94 | yes |
| 2.0 | 31.800 | 0.95 | −0.485 | 0.21 | 3.279 | 20.34 | −55.53 | −220.08 | −424.88 | yes |
| 3.5 | 32.267 | 2.89 | −0.840 | 0.21 | 3.228 | 20.03 | −56.54 | −222.06 | −427.84 | yes |
| 5.0 | 32.735 | 5.84 | −1.180 | 0.21 | 3.169 | 19.66 | −57.98 | −224.87 | −432.04 | yes |
| 7.0 | 33.358 | 11.26 | −1.596 | 0.20 | 3.095 | 19.20 | −59.82 | −228.49 | −437.45 | yes |
| 9.5 | 34.138 | 20.14 | −2.047 | 0.20 | 3.010 | 18.67 | −62.04 | −232.86 | −443.98 | no |

Modes that are imaginary or under 0.1 THz are left out of the sums, and take their entropy with them. So the fit uses the longest run of volumes round the static one in which a real lowest mode keeps a third of its frequency, the share that is left out changes by under 0.05%, the cell relaxed, and the results lie on smooth curves.

The static energy is fitted by a third-order Birch–Murnaghan curve, which gives the calculated pressures within 0.01 GPa, and the phonons' free energy by a parabola, which misses it at 300 K by at most 0.080 meV per atom. Their sum F is least at the equilibrium volume. There B = V·∂²F/∂V², α = (∂s/∂V)/B with s the entropy, and Cp = Cv + T·V·B·α².

| T (K) | Volume (Å³/atom) | B (GPa) | α volume (10⁻⁶/K) | The same to first order | Cp (J/(K mol of atoms)) |
| --- | --- | --- | --- | --- | --- |
| 0 | 31.3119 | 24.7 | 0.0 | 0.0 | 0.000 |
| 50 | 31.3107 | 24.4 | 8.7 | 9.4 | 11.950 |
| 75 | 31.3232 | 24.1 | 20.8 | 21.1 | 17.144 |
| 100 | 31.3425 | 23.7 | 28.3 | 27.8 | 19.984 |
| 125 | 31.3662 | 23.4 | 33.1 | 31.7 | 21.597 |
| 150 | 31.3936 | 23.1 | 36.5 | 34.0 | 22.580 |
| 200 | 31.4553 | 22.4 | 41.4 | 36.5 | 23.663 |
| 250 | 31.5233 | 21.7 | 45.4 | 37.7 | 24.231 |
| 300 | 31.5981 | 20.9 | 49.1 | 38.4 | 24.587 |
| 350 | 31.6786 | 20.2 | 52.9 | 38.9 | 24.848 |
| 400 | 31.7659 | 19.5 | 57.0 | 39.1 | 25.066 |
| 450 | 31.8600 | 18.7 | 61.5 | 39.3 | 25.270 |
| 500 | 31.9623 | 18.0 | 66.5 | 39.5 | 25.478 |
| 600 | 32.1936 | 16.4 | 78.6 | 39.7 | 25.965 |
| 700 | 32.4736 | 14.7 | 95.2 | 39.8 | 26.653 |
| 800 | 32.8202 | 12.9 | 119.1 | 39.8 | 27.751 |
| 900 | 33.2717 | 10.9 | 157.5 | 39.9 | 29.737 |

By 1000 K the least free energy has left the volumes in the fit, and no value is given.

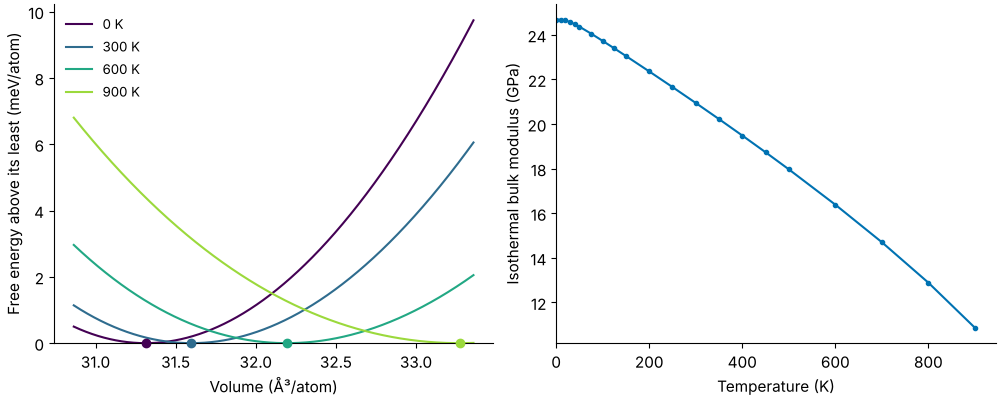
The fitted quasi-harmonic free energy of S11 against volume, each curve measured from its own lowest value, with a dot on each minimum that lies inside the range (left). The bulk modulus is the curvature at the minimum (right).

#### Error bars

The first-order calculation was repeated with a supercell of 594 atoms, a mesh of 6×6×4 and strains of ±1.0%. Its lowest mode is 0.27 THz. At 300 K the two runs give the following.

| Run | α along a (10⁻⁶/K) | along b | along c | α volume | γ = αBV/Cv | Static B (GPa) | Cp (J/(K mol of atoms)) | Entropy (J/(K mol of atoms)) |
| --- | --- | --- | --- | --- | --- | --- | --- | --- |
| Main | 22.38 | 14.35 | 4.20 | 38.44 | 0.74 | 24.85 | 24.74 | 43.06 |
| Repeated | 22.77 | 18.92 | −1.92 | 36.30 | 0.69 | 24.63 | 24.82 | 43.06 |

The fit over volume was repeated without an outer volume.

| Fit | B (GPa) | α volume (10⁻⁶/K) |
| --- | --- | --- |
| All volumes | 20.95 | 49.09 |
| Without the smallest | 21.29 | 49.33 |
| Without the largest | 20.23 | 50.59 |

| Value | Source | Arithmetic | Change |
| --- | --- | --- | --- |
| Volume expansion, first order (10⁻⁶/K) | supercell, mesh and strain | 36.30 − 38.44 | −2.14 |
| Volume expansion, first order (10⁻⁶/K) | the two theories | 49.09 − 38.44 | 10.65 |
| Volume expansion, quasi-harmonic over volume (10⁻⁶/K) | the two theories | 38.44 − 49.09 | −10.65 |
| Volume expansion, quasi-harmonic over volume (10⁻⁶/K) | the fit's range | 50.59 − 49.09 | 1.50 |
| Grüneisen parameter, αBV/Cv | supercell, mesh and strain | 0.69 − 0.74 | −0.05 |
| Grüneisen parameter, αBV/Cv | the two theories | 10.65 × 0.0192, which is BV/Cv in 10⁶ K | 0.20 |
| Cp (J/(K mol of atoms)) | supercell, mesh and strain | 24.82 − 24.74 | 0.08 |
| Cp (J/(K mol of atoms)) | the expansion's bar | 2 × 10.86/42.94 × 0.46, which is Cp − Cv; 42.94 is the sum of the principal expansions without their signs | 0.23 |
| Vibrational entropy (J/(K mol of atoms)) | supercell, mesh and strain | 43.06 − 43.06 | 0.00 |
| Static bulk modulus (GPa) | supercell, mesh and strain | 24.63 − 24.85 | −0.22 |
| Bulk modulus, quasi-harmonic over volume (GPa) | the fit's range | 20.23 − 20.95 | −0.72 |

A value's bar is the root of the sum of the squares of its changes, and at least one in the last place that is printed.

### The polymorph's values

| At 300 K | Value | Error bar | The bar covers |
| --- | --- | --- | --- |
| Volume expansion, first order (10⁻⁶/K) | 38.4 | ±10.9 | supercell, mesh and strain; the two theories |
| Volume expansion, quasi-harmonic over volume (10⁻⁶/K) | 49.1 | ±10.8 | the two theories; the fit's range |
| Grüneisen parameter, αBV/Cv | 0.74 | ±0.21 | supercell, mesh and strain; the two theories |
| Cp (J/(K mol of atoms)) | 24.74 | ±0.24 | supercell, mesh and strain; the expansion's bar |
| Vibrational entropy (J/(K mol of atoms)) | 43.06 | ±0.01 | supercell, mesh and strain |
| Static bulk modulus (GPa) | 24.9 | ±0.2 | supercell, mesh and strain |
| Bulk modulus, quasi-harmonic over volume (GPa) | 20.9 | ±0.7 | the fit's range |
| Cp (J/(g K)) | 0.340 | ±0.003 | supercell, mesh and strain; the expansion's bar |
| Debye temperature of the hot limit, from the mean square frequency (K) | 222 | not calculated | nothing |

The linear expansion of S11 at 300 K, to first order and in 10⁻⁶/K, is:

| Run | Along a | Along b | Along c | Least principal value | Middle | Greatest |
| --- | --- | --- | --- | --- | --- | --- |
| Main | 22.4 | 14.4 | 4.2 | −2.2 | 15.8 | 24.9 |
| Repeated with other settings | 22.8 | 18.9 | −1.9 | −9.8 | 17.2 | 28.9 |

As a test, six supercells were drawn from the harmonic phonons' own distribution of displacements, with zero-point motion. This is the rms force that the harmonic constants miss in them, as a share of the whole, at the first of 100, 300 and 600 K where it passes 40%. The test's supercell is smaller than the phonons', and has harmonic constants of its own. A large share need not shift an element's mean frequency much.

| T (K) | All atoms of S11 | Cl | Ge | Sr |
| --- | --- | --- | --- | --- |
| 300 | 37% | 54% | 21% | 35% |
| 600 | 52% | 67% | 30% | 49% |

No bar covers anharmonicity beyond the quasi-harmonic level or the functional's error. For these phonons DFT's structure of S11 was relaxed afresh in the learned potential, which changed it by −0.2% in volume and up to 0.47 Å in an atom's place. The phonons are those of the result, which can differ from the search's structure too. In S11 52% of the rms force at 600 K isn't harmonic, so its values at that temperature and above are rough. For Cl in S11 54% of the rms force isn't harmonic at 300 K, so that element's motion is rough from there. No separate long-range electric term is added to the phonons, so the splitting of longitudinal from transverse optical modes is missing at Γ and rough near it. Values above room temperature assume that the phase survives.

The route over volume fits a parabola to the phonons' free energy and entropy. On the same volumes, other polynomials give:

| T (K) | Fit | Volume expansion (10⁻⁶/K) | Bulk modulus (GPa) |
| --- | --- | --- | --- |
| 900 | Parabola, as above | 157.5 | 10.9 |
| 900 | Cubic | 110.6 | 14.7 |
| 900 | Quartic | 59.7 | 26.5 |

So these quasi-harmonic values hang on the fit's order, which no bar covers. The higher orders also follow the noise more, so they don't replace the parabola's.

## Thermal conductivity of the lattice of polymorph S11

The phonons here are calculated in the learned interatomic potential that was used for the structure search.

Phonons carry heat in two ways. Each mode travels as a particle until it is scattered, which gives κ = Σ c·v·v·τ/V from its heat capacity c, group velocity v and lifetime τ. Where branches lie closer together than their widths, heat also passes between them like a wave. That second part, the coherence, comes from the terms of the Green–Kubo formula that join two different branches at one wave vector, each weighted by a Lorentzian of their difference in frequency with the sum of their widths. It is negligible in simple crystals, but its share grows with temperature, and it can dominate in large or soft cells. Both need the modes' widths, and so the cubic part of the energy.

### Polymorph S11

The structure (54 atoms in the primitive cell) is at rest in the potential, and its harmonic constants come from a supercell of 1188 atoms.

#### How anharmonic it is

Six supercells were drawn at each temperature from the harmonic phonons' own distribution of displacements, with zero-point motion and without modes under 0.3 THz. The measure is the rms of the force that the harmonic constants miss, over the rms of the whole force. The test's supercell is smaller than the phonons', and has harmonic constants of its own. Perturbation theory is taken here to be rough where that passes 0.4.

| T (K) | All atoms | Cl | Ge | Sr |
| --- | --- | --- | --- | --- |
| 100 | 0.202 | 0.302 | 0.138 | 0.191 |
| 300 | 0.370 | 0.544 | 0.211 | 0.354 |
| 600 | 0.515 | 0.669 | 0.300 | 0.494 |

#### Third-order force constants

Each atom of the primitive cell was moved by ±0.03 Å along each axis, together with each atom within 6.93 Å of it, in a supercell of 162 atoms. That took 92,016 supercells. From the force F on a third atom, Φ = −[F(+,+) − F(+,−) − F(−,+) + F(−,−)]/(4h²), where h is the step. The constants were kept for the 58,440 ordered sets of three atoms, the first in the primitive cell, that all lie within that range of one another. They should not depend on the order of the three, and averaging over the orders changed them by 3.12%. They should also sum to zero over any one atom, since moving the whole crystal costs nothing. The cut-off breaks that rule slightly, and restoring it changed them by 2.03%.

#### Widths

A mode decays into two others, or merges with one, at a rate given by the golden rule, and its width is that rate over 2π. The sum runs over a mesh of 90 wave vectors, of which 46 are distinct, with tetrahedra for the conservation of energy. Natural isotopes add a width that doesn't depend on temperature. Widths here are full widths in THz, and a lifetime is τ = 1/(2π × width). These are the optical modes at Γ. The rule fails for a mode that is wider than its frequency, and overstates the isotopes' width in a flat branch. No separate long-range electric term is added to the phonons, so the splitting of longitudinal from transverse optical modes is missing at Γ and rough near it.

| Mode | THz | Width at 100 K | 300 K | 600 K | From isotopes | Lifetime at 300 K (ps) |
| --- | --- | --- | --- | --- | --- | --- |
| 4 | 0.85 | 0.0449 | 0.1426 | 0.2868 | 0.0000 | 1.12 |
| 5 | 0.88 | 0.0354 | 0.1132 | 0.2278 | 0.0000 | 1.41 |
| 6 | 1.04 | 0.1132 | 0.3575 | 0.7187 | 0.0001 | 0.445 |
| 7 | 1.10 | 0.1983 | 0.6248 | overdamped | 0.0002 | 0.255 |
| 8 | 1.12 | 0.1139 | 0.3613 | 0.7266 | 0.0001 | 0.440 |
| 9 | 1.17 | 0.1672 | 0.5269 | 1.0589 | 0.0001 | 0.302 |
| 10 | 1.22 | 0.1898 | 0.5994 | 1.2049 | 0.0002 | 0.265 |
| 11 | 1.26 | 0.1087 | 0.3498 | 0.7044 | 0.0004 | 0.454 |
| 12 | 1.31 | 0.1198 | 0.3828 | 0.7703 | 0.0002 | 0.416 |
| 13 | 1.39 | 0.1316 | 0.4201 | 0.8452 | 0.0004 | 0.379 |
| 14 | 1.46 | 0.0724 | 0.2313 | 0.4655 | 0.0003 | 0.687 |
| 15 | 1.48 | 0.1091 | 0.3471 | 0.6982 | 0.0002 | 0.458 |
| 16 | 1.57 | 0.0638 | 0.2038 | 0.4102 | 0.0003 | 0.780 |
| 17 | 1.60 | 0.1494 | 0.4630 | 0.9289 | 0.0004 | 0.343 |
| 18 | 1.65 | 0.0628 | 0.2020 | 0.4069 | 0.0003 | 0.787 |
| 19 | 1.68 | 0.0656 | 0.2110 | 0.4249 | 0.0006 | 0.752 |
| 20 | 1.72 | 0.0888 | 0.2774 | 0.5570 | 0.0004 | 0.573 |
| 21 | 1.75 | 0.0354 | 0.1172 | 0.2367 | 0.0001 | 1.36 |
| 22 | 1.80 | 0.0998 | 0.3112 | 0.6249 | 0.0004 | 0.511 |
| 23 | 1.82 | 0.0922 | 0.2850 | 0.5718 | 0.0003 | 0.558 |
| 24 | 1.87 | 0.0790 | 0.2506 | 0.5040 | 0.0007 | 0.633 |
| 25 | 1.92 | 0.0736 | 0.2257 | 0.4525 | 0.0005 | 0.704 |
| 26 | 1.97 | 0.1525 | 0.4596 | 0.9197 | 0.0004 | 0.346 |
| 27 | 1.99 | 0.0861 | 0.2654 | 0.5324 | 0.0003 | 0.599 |
| 28 | 2.01 | 0.1593 | 0.4799 | 0.9605 | 0.0003 | 0.331 |
| 29 | 2.03 | 0.1008 | 0.3071 | 0.6153 | 0.0005 | 0.517 |
| 30 | 2.08 | 0.1576 | 0.4786 | 0.9586 | 0.0006 | 0.332 |
| 31 | 2.10 | 0.1191 | 0.3651 | 0.7320 | 0.0006 | 0.435 |
| 32 | 2.12 | 0.1125 | 0.3440 | 0.6894 | 0.0006 | 0.462 |
| 33 | 2.15 | 0.0908 | 0.2805 | 0.5628 | 0.0010 | 0.565 |
| 34 | 2.17 | 0.1082 | 0.3325 | 0.6668 | 0.0009 | 0.477 |
| 35 | 2.24 | 0.1186 | 0.3593 | 0.7195 | 0.0004 | 0.442 |
| 36 | 2.27 | 0.1644 | 0.4914 | 0.9826 | 0.0005 | 0.324 |
| 37 | 2.30 | 0.0719 | 0.2203 | 0.4416 | 0.0003 | 0.722 |
| 38 | 2.33 | 0.0671 | 0.2073 | 0.4159 | 0.0004 | 0.767 |
| 39 | 2.35 | 0.0651 | 0.2030 | 0.4076 | 0.0007 | 0.782 |
| 40 | 2.37 | 0.0959 | 0.2940 | 0.5894 | 0.0005 | 0.540 |
| 41 | 2.39 | 0.0576 | 0.1808 | 0.3633 | 0.0006 | 0.878 |
| 42 | 2.44 | 0.0437 | 0.1381 | 0.2776 | 0.0007 | 1.15 |
| 43 | 2.44 | 0.0950 | 0.2890 | 0.5790 | 0.0008 | 0.549 |
| 44 | 2.48 | 0.0705 | 0.2172 | 0.4357 | 0.0007 | 0.730 |
| 45 | 2.48 | 0.0907 | 0.2779 | 0.5571 | 0.0006 | 0.571 |
| 46 | 2.53 | 0.0718 | 0.2180 | 0.4366 | 0.0004 | 0.729 |
| 47 | 2.53 | 0.1360 | 0.4138 | 0.8291 | 0.0013 | 0.383 |
| 48 | 2.55 | 0.0441 | 0.1401 | 0.2820 | 0.0008 | 1.13 |
| 49 | 2.56 | 0.1332 | 0.4069 | 0.8156 | 0.0011 | 0.390 |
| 50 | 2.57 | 0.0581 | 0.1796 | 0.3603 | 0.0009 | 0.882 |
| 51 | 2.59 | 0.0788 | 0.2427 | 0.4869 | 0.0005 | 0.654 |
| 52 | 2.60 | 0.0697 | 0.2162 | 0.4339 | 0.0009 | 0.733 |
| 53 | 2.63 | 0.0904 | 0.2720 | 0.5444 | 0.0010 | 0.583 |
| 54 | 2.65 | 0.1623 | 0.4880 | 0.9766 | 0.0012 | 0.325 |
| 55 | 2.69 | 0.1037 | 0.3120 | 0.6243 | 0.0009 | 0.509 |
| 56 | 2.74 | 0.0549 | 0.1666 | 0.3336 | 0.0009 | 0.951 |
| 57 | 2.75 | 0.0539 | 0.1649 | 0.3305 | 0.0009 | 0.960 |
| 58 | 2.77 | 0.1027 | 0.3132 | 0.6278 | 0.0011 | 0.506 |
| 59 | 2.81 | 0.0540 | 0.1634 | 0.3272 | 0.0007 | 0.970 |
| 60 | 2.81 | 0.0433 | 0.1324 | 0.2654 | 0.0008 | 1.20 |
| 61 | 2.82 | 0.0451 | 0.1383 | 0.2774 | 0.0008 | 1.14 |
| 62 | 2.84 | 0.0745 | 0.2245 | 0.4493 | 0.0008 | 0.706 |
| 63 | 2.86 | 0.0455 | 0.1404 | 0.2817 | 0.0006 | 1.13 |
| 64 | 2.88 | 0.0929 | 0.2819 | 0.5647 | 0.0015 | 0.562 |
| 65 | 2.89 | 0.0881 | 0.2653 | 0.5309 | 0.0010 | 0.598 |
| 66 | 2.91 | 0.0901 | 0.2714 | 0.5432 | 0.0016 | 0.583 |
| 67 | 2.93 | 0.0312 | 0.0970 | 0.1948 | 0.0007 | 1.63 |
| 68 | 2.96 | 0.0490 | 0.1527 | 0.3066 | 0.0008 | 1.04 |
| 69 | 2.97 | 0.0443 | 0.1367 | 0.2742 | 0.0011 | 1.16 |
| 70 | 3.05 | 0.0506 | 0.1519 | 0.3040 | 0.0007 | 1.04 |
| 71 | 3.09 | 0.0362 | 0.1108 | 0.2221 | 0.0011 | 1.42 |
| 72 | 3.11 | 0.0390 | 0.1189 | 0.2382 | 0.0011 | 1.33 |
| 73 | 3.14 | 0.0437 | 0.1350 | 0.2709 | 0.0007 | 1.17 |
| 74 | 3.17 | 0.0333 | 0.1029 | 0.2065 | 0.0010 | 1.53 |
| 75 | 3.22 | 0.0443 | 0.1344 | 0.2691 | 0.0009 | 1.18 |
| 76 | 3.23 | 0.0256 | 0.0782 | 0.1566 | 0.0006 | 2.02 |
| 77 | 3.25 | 0.0554 | 0.1683 | 0.3371 | 0.0017 | 0.936 |
| 78 | 3.32 | 0.0558 | 0.1669 | 0.3337 | 0.0014 | 0.946 |
| 79 | 3.34 | 0.0479 | 0.1427 | 0.2853 | 0.0011 | 1.11 |
| 80 | 3.38 | 0.0403 | 0.1216 | 0.2435 | 0.0013 | 1.29 |
| 81 | 3.39 | 0.0479 | 0.1425 | 0.2848 | 0.0010 | 1.11 |
| 82 | 3.44 | 0.0536 | 0.1608 | 0.3216 | 0.0017 | 0.980 |
| 83 | 3.49 | 0.0388 | 0.1158 | 0.2315 | 0.0015 | 1.36 |
| 84 | 3.50 | 0.0412 | 0.1229 | 0.2458 | 0.0015 | 1.28 |
| 85 | 3.53 | 0.0343 | 0.1025 | 0.2051 | 0.0016 | 1.53 |
| 86 | 3.55 | 0.0352 | 0.1041 | 0.2080 | 0.0020 | 1.50 |
| 87 | 3.61 | 0.0636 | 0.1870 | 0.3733 | 0.0026 | 0.839 |
| 88 | 3.63 | 0.0460 | 0.1378 | 0.2757 | 0.0037 | 1.12 |
| 89 | 3.65 | 0.0373 | 0.1098 | 0.2193 | 0.0033 | 1.41 |
| 90 | 3.65 | 0.0386 | 0.1141 | 0.2278 | 0.0032 | 1.36 |
| 91 | 3.69 | 0.0286 | 0.0841 | 0.1679 | 0.0027 | 1.83 |
| 92 | 3.72 | 0.0598 | 0.1771 | 0.3538 | 0.0079 | 0.861 |
| 93 | 3.77 | 0.0528 | 0.1551 | 0.3097 | 0.0047 | 0.996 |
| 94 | 3.79 | 0.0560 | 0.1662 | 0.3323 | 0.0062 | 0.923 |
| 95 | 3.80 | 0.0457 | 0.1335 | 0.2663 | 0.0048 | 1.15 |
| 96 | 3.85 | 0.0532 | 0.1556 | 0.3105 | 0.0050 | 0.991 |
| 97 | 3.85 | 0.0579 | 0.1692 | 0.3376 | 0.0045 | 0.916 |
| 98 | 3.88 | 0.0601 | 0.1768 | 0.3530 | 0.0056 | 0.873 |
| 99 | 3.89 | 0.0488 | 0.1443 | 0.2882 | 0.0042 | 1.07 |
| 100 | 3.92 | 0.0764 | 0.2218 | 0.4423 | 0.0072 | 0.695 |
| 101 | 3.94 | 0.0487 | 0.1429 | 0.2853 | 0.0044 | 1.08 |
| 102 | 3.94 | 0.0399 | 0.1164 | 0.2322 | 0.0041 | 1.32 |
| 103 | 3.96 | 0.0427 | 0.1231 | 0.2453 | 0.0040 | 1.25 |
| 104 | 3.97 | 0.0408 | 0.1180 | 0.2353 | 0.0039 | 1.30 |
| 105 | 3.99 | 0.0370 | 0.1079 | 0.2153 | 0.0028 | 1.44 |
| 106 | 4.00 | 0.0486 | 0.1415 | 0.2823 | 0.0037 | 1.10 |
| 107 | 4.01 | 0.0441 | 0.1287 | 0.2567 | 0.0034 | 1.20 |
| 108 | 4.04 | 0.0487 | 0.1409 | 0.2809 | 0.0053 | 1.09 |
| 109 | 4.05 | 0.0445 | 0.1298 | 0.2589 | 0.0052 | 1.18 |
| 110 | 4.08 | 0.0510 | 0.1495 | 0.2985 | 0.0069 | 1.02 |
| 111 | 4.10 | 0.0428 | 0.1239 | 0.2469 | 0.0064 | 1.22 |
| 112 | 4.12 | 0.0401 | 0.1148 | 0.2285 | 0.0064 | 1.31 |
| 113 | 4.13 | 0.0549 | 0.1603 | 0.3198 | 0.0051 | 0.962 |
| 114 | 4.16 | 0.0467 | 0.1358 | 0.2708 | 0.0047 | 1.13 |
| 115 | 4.17 | 0.0405 | 0.1158 | 0.2305 | 0.0037 | 1.33 |
| 116 | 4.20 | 0.0399 | 0.1151 | 0.2293 | 0.0047 | 1.33 |
| 117 | 4.21 | 0.0366 | 0.1050 | 0.2091 | 0.0050 | 1.45 |
| 118 | 4.25 | 0.0418 | 0.1206 | 0.2403 | 0.0025 | 1.29 |
| 119 | 4.28 | 0.0619 | 0.1779 | 0.3543 | 0.0044 | 0.873 |
| 120 | 4.31 | 0.0398 | 0.1134 | 0.2257 | 0.0047 | 1.35 |
| 121 | 4.32 | 0.0564 | 0.1618 | 0.3221 | 0.0069 | 0.944 |
| 122 | 4.32 | 0.0396 | 0.1131 | 0.2252 | 0.0059 | 1.34 |
| 123 | 4.35 | 0.0472 | 0.1343 | 0.2672 | 0.0051 | 1.14 |
| 124 | 4.37 | 0.0395 | 0.1123 | 0.2234 | 0.0051 | 1.36 |
| 125 | 4.40 | 0.0460 | 0.1309 | 0.2605 | 0.0046 | 1.17 |
| 126 | 4.47 | 0.0379 | 0.1075 | 0.2138 | 0.0052 | 1.41 |
| 127 | 4.47 | 0.0352 | 0.0993 | 0.1974 | 0.0084 | 1.48 |
| 128 | 4.49 | 0.0365 | 0.1032 | 0.2052 | 0.0074 | 1.44 |
| 129 | 4.52 | 0.0489 | 0.1398 | 0.2783 | 0.0065 | 1.09 |
| 130 | 4.55 | 0.0489 | 0.1381 | 0.2746 | 0.0061 | 1.10 |
| 131 | 4.58 | 0.0535 | 0.1511 | 0.3005 | 0.0064 | 1.01 |
| 132 | 4.62 | 0.0451 | 0.1267 | 0.2519 | 0.0065 | 1.19 |
| 133 | 4.65 | 0.0365 | 0.1020 | 0.2026 | 0.0067 | 1.46 |
| 134 | 4.67 | 0.0388 | 0.1084 | 0.2154 | 0.0092 | 1.35 |
| 135 | 4.68 | 0.0495 | 0.1384 | 0.2749 | 0.0059 | 1.10 |
| 136 | 4.70 | 0.0502 | 0.1401 | 0.2783 | 0.0101 | 1.06 |
| 137 | 4.73 | 0.0481 | 0.1350 | 0.2682 | 0.0136 | 1.07 |
| 138 | 4.75 | 0.0510 | 0.1426 | 0.2832 | 0.0127 | 1.02 |
| 139 | 4.77 | 0.0470 | 0.1311 | 0.2603 | 0.0043 | 1.18 |
| 140 | 4.81 | 0.0374 | 0.1043 | 0.2071 | 0.0076 | 1.42 |
| 141 | 4.84 | 0.0669 | 0.1856 | 0.3684 | 0.0074 | 0.825 |
| 142 | 4.86 | 0.0793 | 0.2196 | 0.4357 | 0.0149 | 0.679 |
| 143 | 4.92 | 0.0718 | 0.1987 | 0.3942 | 0.0138 | 0.749 |
| 144 | 4.96 | 0.0471 | 0.1306 | 0.2592 | 0.0066 | 1.16 |
| 145 | 4.98 | 0.0484 | 0.1338 | 0.2655 | 0.0048 | 1.15 |
| 146 | 5.00 | 0.0449 | 0.1247 | 0.2474 | 0.0125 | 1.16 |
| 147 | 5.00 | 0.0522 | 0.1445 | 0.2866 | 0.0134 | 1.01 |
| 148 | 5.04 | 0.0622 | 0.1724 | 0.3420 | 0.0059 | 0.893 |
| 149 | 5.08 | 0.0936 | 0.2572 | 0.5099 | 0.0109 | 0.594 |
| 150 | 5.10 | 0.0629 | 0.1727 | 0.3424 | 0.0092 | 0.875 |
| 151 | 5.16 | 0.0512 | 0.1407 | 0.2790 | 0.0079 | 1.07 |
| 152 | 5.18 | 0.0659 | 0.1810 | 0.3587 | 0.0054 | 0.854 |
| 153 | 5.23 | 0.0705 | 0.1935 | 0.3835 | 0.0110 | 0.778 |
| 154 | 5.25 | 0.0860 | 0.2352 | 0.4660 | 0.0123 | 0.643 |
| 155 | 5.30 | 0.0729 | 0.1990 | 0.3943 | 0.0164 | 0.739 |
| 156 | 5.34 | 0.0663 | 0.1810 | 0.3585 | 0.0229 | 0.781 |
| 157 | 5.38 | 0.0701 | 0.1914 | 0.3791 | 0.0134 | 0.777 |
| 158 | 5.40 | 0.0619 | 0.1693 | 0.3354 | 0.0585 | 0.699 |
| 159 | 5.42 | 0.0780 | 0.2123 | 0.4203 | 0.0322 | 0.651 |
| 160 | 5.51 | 0.0652 | 0.1778 | 0.3521 | 0.0285 | 0.771 |
| 161 | 5.53 | 0.0560 | 0.1530 | 0.3030 | 0.0895 | 0.656 |
| 162 | 5.54 | 0.0589 | 0.1606 | 0.3181 | 0.0647 | 0.706 |

Over the whole mesh at 300 K, with the branches numbered by frequency and the means weighted by heat capacity:

| Branch | Mean THz | Heat capacity (kJ/(m³ K)) | Mean speed (km/s) | Mean width (THz) | Particle conductivity (mW/(m K)) |
| --- | --- | --- | --- | --- | --- |
| 1 | 0.71 | 8.1 | 1.203 | 0.2607 | 15.2 |
| 2 | 0.82 | 8.1 | 1.149 | 0.3220 | 14.9 |
| 3 | 0.92 | 8.1 | 0.907 | 0.3653 | 11.9 |
| 4 | 0.98 | 8.2 | 0.558 | 0.4323 | 1.8 |
| 5 | 1.04 | 8.2 | 0.486 | 0.3685 | 0.6 |
| 6 | 1.10 | 8.2 | 0.455 | 0.3505 | 0.5 |
| 7 | 1.15 | 8.2 | 0.502 | 0.3263 | 0.6 |
| 8 | 1.20 | 8.2 | 0.425 | 0.3360 | 0.6 |
| 9 | 1.25 | 8.2 | 0.399 | 0.3372 | 0.3 |
| 10 | 1.29 | 8.2 | 0.530 | 0.2954 | 0.9 |
| 11 | 1.34 | 8.2 | 0.543 | 0.2992 | 1.1 |
| 12 | 1.39 | 8.2 | 0.456 | 0.3078 | 0.6 |
| 13 | 1.45 | 8.2 | 0.529 | 0.2773 | 0.8 |
| 14 | 1.50 | 8.2 | 0.457 | 0.2563 | 0.5 |
| 15 | 1.55 | 8.2 | 0.459 | 0.2562 | 0.9 |
| 16 | 1.60 | 8.2 | 0.440 | 0.2337 | 0.5 |
| 17 | 1.64 | 8.2 | 0.441 | 0.2367 | 0.6 |
| 18 | 1.69 | 8.2 | 0.355 | 0.2384 | 0.4 |
| 19 | 1.73 | 8.1 | 0.318 | 0.2128 | 0.3 |
| 20 | 1.76 | 8.1 | 0.416 | 0.2178 | 0.4 |
| 21 | 1.80 | 8.1 | 0.318 | 0.2543 | 0.3 |
| 22 | 1.83 | 8.1 | 0.331 | 0.3054 | 0.3 |
| 23 | 1.86 | 8.1 | 0.335 | 0.2633 | 0.3 |
| 24 | 1.89 | 8.1 | 0.313 | 0.2897 | 0.2 |
| 25 | 1.92 | 8.1 | 0.274 | 0.2710 | 0.2 |
| 26 | 1.94 | 8.1 | 0.318 | 0.3061 | 0.2 |
| 27 | 1.97 | 8.1 | 0.264 | 0.3212 | 0.1 |
| 28 | 1.99 | 8.1 | 0.306 | 0.2989 | 0.3 |
| 29 | 2.02 | 8.1 | 0.346 | 0.3178 | 0.2 |
| 30 | 2.05 | 8.1 | 0.305 | 0.3225 | 0.2 |
| 31 | 2.08 | 8.1 | 0.340 | 0.3344 | 0.2 |
| 32 | 2.11 | 8.1 | 0.296 | 0.3525 | 0.1 |
| 33 | 2.13 | 8.1 | 0.319 | 0.3389 | 0.2 |
| 34 | 2.16 | 8.1 | 0.290 | 0.3785 | 0.1 |
| 35 | 2.19 | 8.1 | 0.316 | 0.3803 | 0.2 |
| 36 | 2.22 | 8.1 | 0.308 | 0.3396 | 0.2 |
| 37 | 2.25 | 8.1 | 0.299 | 0.3365 | 0.2 |
| 38 | 2.28 | 8.1 | 0.341 | 0.3297 | 0.2 |
| 39 | 2.32 | 8.1 | 0.334 | 0.3253 | 0.4 |
| 40 | 2.35 | 8.1 | 0.293 | 0.3354 | 0.2 |
| 41 | 2.38 | 8.1 | 0.299 | 0.3325 | 0.2 |
| 42 | 2.41 | 8.1 | 0.298 | 0.3229 | 0.2 |
| 43 | 2.43 | 8.1 | 0.266 | 0.3417 | 0.1 |
| 44 | 2.46 | 8.1 | 0.265 | 0.3355 | 0.1 |
| 45 | 2.49 | 8.1 | 0.252 | 0.3335 | 0.1 |
| 46 | 2.51 | 8.1 | 0.284 | 0.3154 | 0.2 |
| 47 | 2.54 | 8.1 | 0.261 | 0.2912 | 0.1 |
| 48 | 2.56 | 8.1 | 0.231 | 0.2533 | 0.1 |
| 49 | 2.58 | 8.1 | 0.216 | 0.3022 | 0.1 |
| 50 | 2.60 | 8.1 | 0.244 | 0.2652 | 0.1 |
| 51 | 2.63 | 8.1 | 0.208 | 0.2482 | 0.1 |
| 52 | 2.65 | 8.1 | 0.225 | 0.2463 | 0.1 |
| 53 | 2.67 | 8.1 | 0.239 | 0.2352 | 0.1 |
| 54 | 2.69 | 8.1 | 0.260 | 0.2297 | 0.2 |
| 55 | 2.71 | 8.1 | 0.261 | 0.2250 | 0.2 |
| 56 | 2.73 | 8.1 | 0.239 | 0.2324 | 0.2 |
| 57 | 2.75 | 8.1 | 0.254 | 0.2278 | 0.2 |
| 58 | 2.78 | 8.1 | 0.259 | 0.2228 | 0.2 |
| 59 | 2.80 | 8.1 | 0.241 | 0.2472 | 0.1 |
| 60 | 2.82 | 8.1 | 0.273 | 0.2297 | 0.2 |
| 61 | 2.84 | 8.1 | 0.255 | 0.1929 | 0.2 |
| 62 | 2.87 | 8.1 | 0.231 | 0.1788 | 0.2 |
| 63 | 2.89 | 8.1 | 0.226 | 0.1838 | 0.2 |
| 64 | 2.91 | 8.1 | 0.261 | 0.1933 | 0.2 |
| 65 | 2.93 | 8.1 | 0.213 | 0.1942 | 0.1 |
| 66 | 2.96 | 8.0 | 0.293 | 0.1739 | 0.3 |
| 67 | 2.98 | 8.0 | 0.280 | 0.1675 | 0.3 |
| 68 | 3.01 | 8.0 | 0.357 | 0.1576 | 0.6 |
| 69 | 3.03 | 8.0 | 0.284 | 0.1598 | 0.3 |
| 70 | 3.06 | 8.0 | 0.327 | 0.1530 | 0.4 |
| 71 | 3.09 | 8.0 | 0.299 | 0.1444 | 0.4 |
| 72 | 3.11 | 8.0 | 0.295 | 0.1418 | 0.4 |
| 73 | 3.15 | 8.0 | 0.299 | 0.1295 | 0.4 |
| 74 | 3.17 | 8.0 | 0.327 | 0.1230 | 0.5 |
| 75 | 3.20 | 8.0 | 0.294 | 0.1302 | 0.4 |
| 76 | 3.24 | 8.0 | 0.288 | 0.1267 | 0.4 |
| 77 | 3.26 | 8.0 | 0.283 | 0.1263 | 0.3 |
| 78 | 3.28 | 8.0 | 0.316 | 0.1225 | 0.4 |
| 79 | 3.31 | 8.0 | 0.278 | 0.1317 | 0.4 |
| 80 | 3.34 | 8.0 | 0.343 | 0.1191 | 0.6 |
| 81 | 3.37 | 8.0 | 0.347 | 0.1275 | 0.5 |
| 82 | 3.40 | 8.0 | 0.367 | 0.1274 | 0.6 |
| 83 | 3.43 | 8.0 | 0.294 | 0.1302 | 0.3 |
| 84 | 3.45 | 8.0 | 0.318 | 0.1382 | 0.4 |
| 85 | 3.48 | 8.0 | 0.331 | 0.1372 | 0.5 |
| 86 | 3.51 | 8.0 | 0.360 | 0.1313 | 0.5 |
| 87 | 3.53 | 8.0 | 0.351 | 0.1453 | 0.5 |
| 88 | 3.56 | 8.0 | 0.306 | 0.1449 | 0.4 |
| 89 | 3.58 | 8.0 | 0.312 | 0.1435 | 0.4 |
| 90 | 3.61 | 8.0 | 0.290 | 0.1437 | 0.3 |
| 91 | 3.64 | 8.0 | 0.307 | 0.1427 | 0.4 |
| 92 | 3.67 | 8.0 | 0.336 | 0.1438 | 0.5 |
| 93 | 3.70 | 8.0 | 0.302 | 0.1484 | 0.3 |
| 94 | 3.72 | 8.0 | 0.326 | 0.1417 | 0.4 |
| 95 | 3.75 | 8.0 | 0.344 | 0.1471 | 0.5 |
| 96 | 3.78 | 8.0 | 0.316 | 0.1481 | 0.4 |
| 97 | 3.81 | 8.0 | 0.294 | 0.1493 | 0.3 |
| 98 | 3.83 | 7.9 | 0.250 | 0.1549 | 0.2 |
| 99 | 3.85 | 7.9 | 0.270 | 0.1521 | 0.3 |
| 100 | 3.87 | 7.9 | 0.259 | 0.1580 | 0.2 |
| 101 | 3.90 | 7.9 | 0.246 | 0.1590 | 0.2 |
| 102 | 3.92 | 7.9 | 0.236 | 0.1609 | 0.2 |
| 103 | 3.94 | 7.9 | 0.232 | 0.1584 | 0.2 |
| 104 | 3.96 | 7.9 | 0.236 | 0.1612 | 0.2 |
| 105 | 3.98 | 7.9 | 0.235 | 0.1620 | 0.2 |
| 106 | 4.00 | 7.9 | 0.238 | 0.1549 | 0.2 |
| 107 | 4.02 | 7.9 | 0.220 | 0.1493 | 0.2 |
| 108 | 4.04 | 7.9 | 0.207 | 0.1500 | 0.2 |
| 109 | 4.06 | 7.9 | 0.190 | 0.1493 | 0.1 |
| 110 | 4.08 | 7.9 | 0.223 | 0.1498 | 0.2 |
| 111 | 4.10 | 7.9 | 0.235 | 0.1474 | 0.2 |
| 112 | 4.12 | 7.9 | 0.212 | 0.1482 | 0.2 |
| 113 | 4.15 | 7.9 | 0.238 | 0.1475 | 0.2 |
| 114 | 4.17 | 7.9 | 0.243 | 0.1443 | 0.2 |
| 115 | 4.19 | 7.9 | 0.253 | 0.1306 | 0.3 |
| 116 | 4.21 | 7.9 | 0.216 | 0.1410 | 0.2 |
| 117 | 4.24 | 7.9 | 0.241 | 0.1366 | 0.2 |
| 118 | 4.26 | 7.9 | 0.212 | 0.1344 | 0.2 |
| 119 | 4.29 | 7.9 | 0.220 | 0.1366 | 0.2 |
| 120 | 4.31 | 7.9 | 0.221 | 0.1330 | 0.2 |
| 121 | 4.34 | 7.9 | 0.240 | 0.1332 | 0.2 |
| 122 | 4.37 | 7.9 | 0.227 | 0.1416 | 0.2 |
| 123 | 4.40 | 7.9 | 0.231 | 0.1351 | 0.2 |
| 124 | 4.42 | 7.9 | 0.241 | 0.1247 | 0.2 |
| 125 | 4.45 | 7.9 | 0.231 | 0.1228 | 0.2 |
| 126 | 4.47 | 7.9 | 0.235 | 0.1253 | 0.2 |
| 127 | 4.49 | 7.9 | 0.189 | 0.1258 | 0.1 |
| 128 | 4.52 | 7.9 | 0.192 | 0.1229 | 0.2 |
| 129 | 4.54 | 7.8 | 0.190 | 0.1291 | 0.1 |
| 130 | 4.57 | 7.8 | 0.222 | 0.1329 | 0.2 |
| 131 | 4.60 | 7.8 | 0.193 | 0.1274 | 0.1 |
| 132 | 4.62 | 7.8 | 0.180 | 0.1254 | 0.1 |
| 133 | 4.65 | 7.8 | 0.189 | 0.1232 | 0.1 |
| 134 | 4.67 | 7.8 | 0.214 | 0.1267 | 0.2 |
| 135 | 4.70 | 7.8 | 0.195 | 0.1333 | 0.1 |
| 136 | 4.73 | 7.8 | 0.161 | 0.1376 | 0.1 |
| 137 | 4.75 | 7.8 | 0.172 | 0.1323 | 0.1 |
| 138 | 4.77 | 7.8 | 0.154 | 0.1407 | 0.1 |
| 139 | 4.80 | 7.8 | 0.153 | 0.1390 | 0.1 |
| 140 | 4.82 | 7.8 | 0.178 | 0.1410 | 0.2 |
| 141 | 4.84 | 7.8 | 0.198 | 0.1466 | 0.2 |
| 142 | 4.86 | 7.8 | 0.221 | 0.1483 | 0.2 |
| 143 | 4.89 | 7.8 | 0.184 | 0.1638 | 0.1 |
| 144 | 4.91 | 7.8 | 0.195 | 0.1628 | 0.1 |
| 145 | 4.94 | 7.8 | 0.202 | 0.1747 | 0.1 |
| 146 | 4.97 | 7.8 | 0.249 | 0.1773 | 0.2 |
| 147 | 5.01 | 7.8 | 0.268 | 0.1787 | 0.2 |
| 148 | 5.05 | 7.8 | 0.318 | 0.1812 | 0.3 |
| 149 | 5.09 | 7.8 | 0.312 | 0.1956 | 0.3 |
| 150 | 5.13 | 7.8 | 0.308 | 0.1942 | 0.3 |
| 151 | 5.17 | 7.7 | 0.282 | 0.2165 | 0.2 |
| 152 | 5.21 | 7.7 | 0.182 | 0.2400 | 0.1 |
| 153 | 5.26 | 7.7 | 0.238 | 0.2348 | 0.1 |
| 154 | 5.31 | 7.7 | 0.185 | 0.2301 | 0.1 |
| 155 | 5.34 | 7.7 | 0.179 | 0.2385 | 0.1 |
| 156 | 5.38 | 7.7 | 0.214 | 0.2325 | 0.1 |
| 157 | 5.42 | 7.7 | 0.191 | 0.2267 | 0.1 |
| 158 | 5.48 | 7.7 | 0.292 | 0.2169 | 0.3 |
| 159 | 5.53 | 7.7 | 0.285 | 0.2259 | 0.2 |
| 160 | 5.58 | 7.7 | 0.340 | 0.2154 | 0.4 |
| 161 | 5.66 | 7.7 | 0.720 | 0.2178 | 1.4 |
| 162 | 5.84 | 7.6 | 1.354 | 0.2468 | 4.2 |

The heat capacity comes to 1.29 MJ/(m³ K), and the last column to 0.0914 W/(m K). The mean mode moves at 0.31 km/s and has a width of 0.21 THz, against a mean spacing between branches of 6.24/162 = 0.039 THz. Weighted by the particle conductivity, the median speed is 1.47 km/s, the median lifetime 1.3 ps and the median mean free path 1.5 nm.

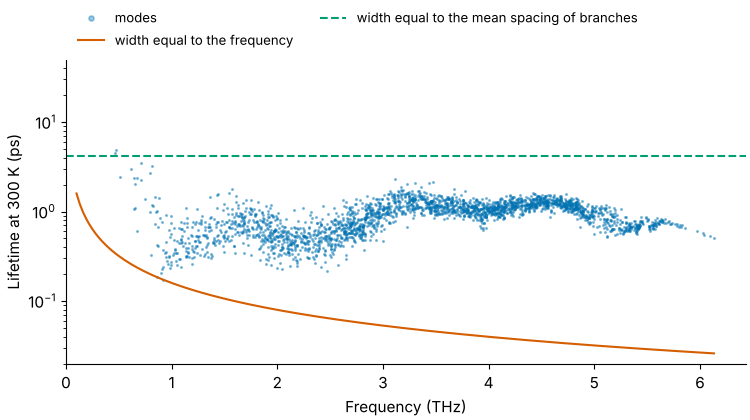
The lifetimes at 300 K of 2,500 modes of S11, picked at random from the mesh's distinct wave vectors. Modes below the dashed line overlap their neighbours, as do some above it where branches crowd. Below the solid line a mode would hardly oscillate, and 1 of those drawn lies there.

#### The conductivity

Conductivities are in W/(m K). x, y and z are the Cartesian axes in which the conventional cell's unit vectors are a = (1.000, 0.000, 0.000), b = (−0.301, 0.954, 0.001), c = (−0.142, −0.059, 0.988).

| T (K) | xx | yy | zz | yz | xz | xy | Mean as particles | Mean between branches | Mean in total | Width ÷ frequency, capped at 100%, mean by heat capacity |
| --- | --- | --- | --- | --- | --- | --- | --- | --- | --- | --- |
| 50 | 0.727 | 0.746 | 0.481 | 0.136 | −0.024 | 0.050 | 0.465 | 0.187 | 0.651 | 1.8% |
| 100 | 0.610 | 0.594 | 0.456 | 0.095 | −0.021 | 0.029 | 0.251 | 0.302 | 0.553 | 3.1% |
| 150 | 0.552 | 0.531 | 0.431 | 0.081 | −0.021 | 0.025 | 0.175 | 0.330 | 0.505 | 4.4% |
| 200 | 0.511 | 0.489 | 0.408 | 0.073 | −0.021 | 0.023 | 0.134 | 0.335 | 0.469 | 5.8% |
| 300 | 0.455 | 0.433 | 0.373 | 0.062 | −0.022 | 0.021 | 0.091 | 0.329 | 0.420 | 8.7% |
| 400 | 0.419 | 0.397 | 0.349 | 0.055 | −0.022 | 0.020 | 0.069 | 0.319 | 0.388 | 11.5% |
| 500 | 0.393 | 0.371 | 0.330 | 0.050 | −0.021 | 0.019 | 0.056 | 0.309 | 0.365 | 14.2% |
| 600 | 0.372 | 0.351 | 0.315 | 0.046 | −0.021 | 0.019 | 0.046 | 0.299 | 0.346 | 16.9% |
| 750 | 0.348 | 0.327 | 0.296 | 0.041 | −0.020 | 0.018 | 0.037 | 0.286 | 0.324 | 20.7% |
| 900 | 0.328 | 0.308 | 0.281 | 0.037 | −0.020 | 0.017 | 0.031 | 0.274 | 0.305 | 24.4% |

At 300 K the principal values are 0.328, 0.459 and 0.475, and the terms between branches give 78% of the mean. From 300 to 600 K the mean goes as T to the power −0.28, where particles with a classical heat capacity would give −1. The value at 50 K hangs on few modes, and is the least sure.

With the heat capacity C, the mean conductivity gives the diffusivity κ/C, which sets how fast a change of temperature spreads, and the effusivity √(κC), which sets how much heat a surface takes up.

| T (K) | κ (W/(m K)) | C (MJ/(m³ K)) | Diffusivity (mm²/s) | Effusivity (W √s/(m² K)) |
| --- | --- | --- | --- | --- |
| 100 | 0.553 | 1.06 | 0.522 | 770 |
| 300 | 0.420 | 1.29 | 0.325 | 740 |
| 600 | 0.346 | 1.32 | 0.262 | 680 |

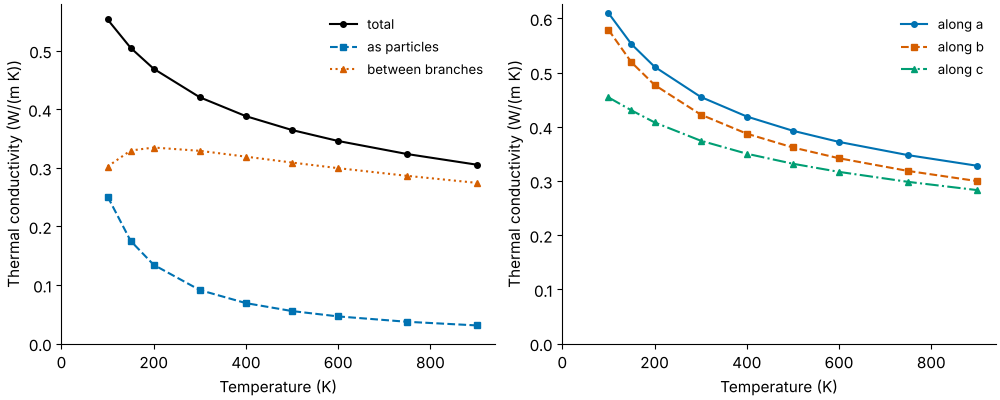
The lattice's thermal conductivity of S11, from the first run (on a mesh, with Lorentzian lines), as the mean over directions with its two parts (left), and in total along the conventional cell's axes (right).

#### Which phonons carry it

| Frequency (THz) | Particle conductivity at 300 K (mW/(m K)) |
| --- | --- |
| 0.00 to 0.31 | 0.0 |
| 0.31 to 0.62 | 20.0 |
| 0.62 to 0.94 | 23.5 |
| 0.94 to 1.25 | 2.7 |
| 1.25 to 1.56 | 4.1 |
| 1.56 to 1.87 | 3.8 |
| 1.87 to 2.19 | 2.1 |
| 2.19 to 2.50 | 1.9 |
| 2.50 to 2.81 | 2.0 |
| 2.81 to 3.12 | 3.6 |
| 3.12 to 3.44 | 4.9 |
| 3.44 to 3.75 | 4.7 |
| 3.75 to 4.06 | 3.1 |
| 4.06 to 4.37 | 2.7 |
| 4.37 to 4.68 | 2.2 |
| 4.68 to 5.00 | 1.7 |
| 5.00 to 5.31 | 1.5 |
| 5.31 to 5.62 | 1.4 |
| 5.62 to 5.93 | 4.7 |
| 5.93 to 6.25 | 0.6 |

| Mean free path up to (nm) | Share of the particle conductivity |
| --- | --- |
| 0.12 | 1.2% |
| 0.24 | 8.2% |
| 0.48 | 26.2% |
| 0.96 | 43.9% |
| 1.9 | 52.2% |
| 3.9 | 61.6% |
| 7.7 | 68.7% |
| 15 | 89.4% |

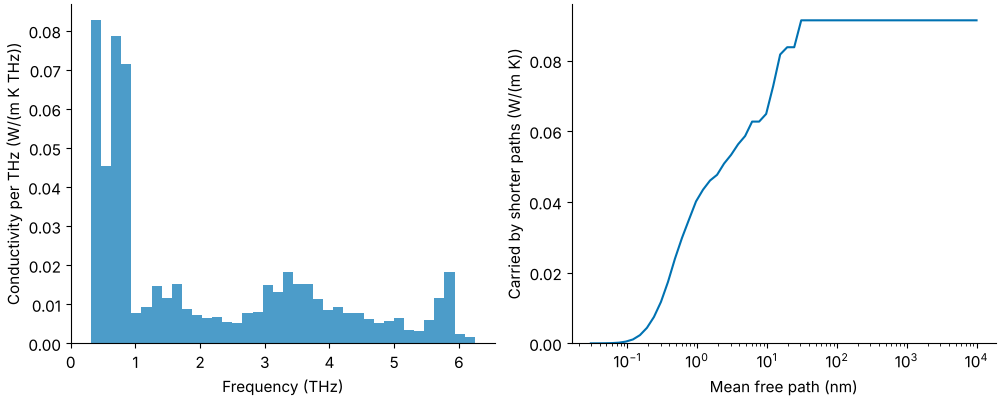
Which phonons of S11 carry the particle part of the conductivity at 300 K, by frequency (left) and accumulated over mean free path (right). Half of it comes from under 1.2 THz, and half from paths shorter than 1.5 nm.

Walls a distance L apart add a rate of about v/L to each mode. This is the mean conductivity with them, taking the terms between branches as unchanged, beside that of an isotopically pure crystal.

| T (K) | Large crystal | L = 10 nm | L = 30 nm | L = 100 nm | L = 1,000 nm | No isotopes |
| --- | --- | --- | --- | --- | --- | --- |
| 100 | 0.553 | 0.439 | 0.480 | 0.517 | 0.548 | 0.559 |
| 300 | 0.420 | 0.397 | 0.408 | 0.416 | 0.420 | 0.421 |
| 600 | 0.346 | 0.338 | 0.342 | 0.345 | 0.346 | 0.346 |

#### Convergence

At 300 K, as means over directions in W/(m K):

| Run | Wave vectors | Range of the constants (Å) | As particles | Between branches | Total |
| --- | --- | --- | --- | --- | --- |
| Main | 90 | 6.93 | 0.091 | 0.329 | 0.420 |
| Coarser mesh | 24 | 6.93 | 0.063 | 0.335 | 0.397 |
| Coarser mesh and shorter range | 24 | 5.68 | 0.065 | 0.337 | 0.403 |

The runs' differences give an error bar on the mean at 300 K. Where the finer mesh gives more, what a mesh misses is taken to go as its spacing.

| Source | Arithmetic | Change (W/(m K)) |
| --- | --- | --- |
| Mesh, carried on to an endless one | (0.420 − 0.397)/(∛(90/24) − 1) | 0.042 |
| Range of the constants | 0.403 − 0.397 | 0.006 |

The root of the sum of their squares is 0.042 W/(m K).

A finite mesh misses the longest sound waves, and relaxation times treat collisions that keep the crystal momentum as if they resisted the flow. Both tend to make the value too low, and leaving out four-phonon scattering and defects makes it too high.

### The polymorph's values

At 300 K the mean is 0.42 ± 0.04 W/(m K). That bar is the mean's alone, and covers the mesh and the range of the third-order constants, but those constants weren't tested against DFT for S11. It doesn't cover the harmonic supercell's size, four-phonon scattering, the shift of frequencies with temperature or defects, which may matter more.

At 300 K S11 conducts 0.455, 0.423 and 0.374 W/(m K) along its conventional axes a, b and c. Half of its particle part comes from mean free paths under 1.5 nm, and grains of 30 nm would bring the mean down to 0.408 W/(m K).

In S11 the modes' widths at 300 K average 9% of their frequencies, counting none as over 100%, and modes wider than their frequency hold 0.0% of the heat capacity. The theory takes the widths to be small, so the value is far rougher than its bar. For these phonons DFT's structure of S11 was relaxed afresh in the learned potential, which changed it by −0.2% in volume and up to 0.47 Å in an atom's place. The phonons are those of the result, which can differ from the search's structure too. In S11 52% of the rms force at 600 K isn't harmonic, so its values at that temperature and above are rough. For Cl in S11 54% of the rms force isn't harmonic at 300 K, so that element's motion is rough from there. No separate long-range electric term is added to the phonons, so the splitting of longitudinal from transverse optical modes is missing at Γ and rough near it. The values are for a perfect crystal, and assume that the phase survives at each temperature.



Further known sources of error: the mesh of k-points or wave vectors.

## Powder patterns and thermal motion of polymorph S11

DFT here is VASP in r²SCAN+rVV10.

The phonons here are calculated in the learned interatomic potential that was used for the structure search.

A powder pattern is how a laboratory would recognise the phase. The lines' places follow from the cell by Bragg's law, λ = 2d sin θ, and their strengths from the structure factor F = Σ f·exp(−2π² g·U·g)·exp(2πi g·r), summed over the atoms. Here g is the reciprocal vector of length 1/d, r an atom's place, U its tensor of mean square displacements, and f its scattering strength. For X-rays f starts at the atomic number and falls with sin θ/λ, and for neutrons it's a fixed length, which doesn't grow with the atomic number. Both come from standard tables for neutral, natural atoms. The wavelength is set to λ = 1.5406 Å (copper Kα₁) throughout.

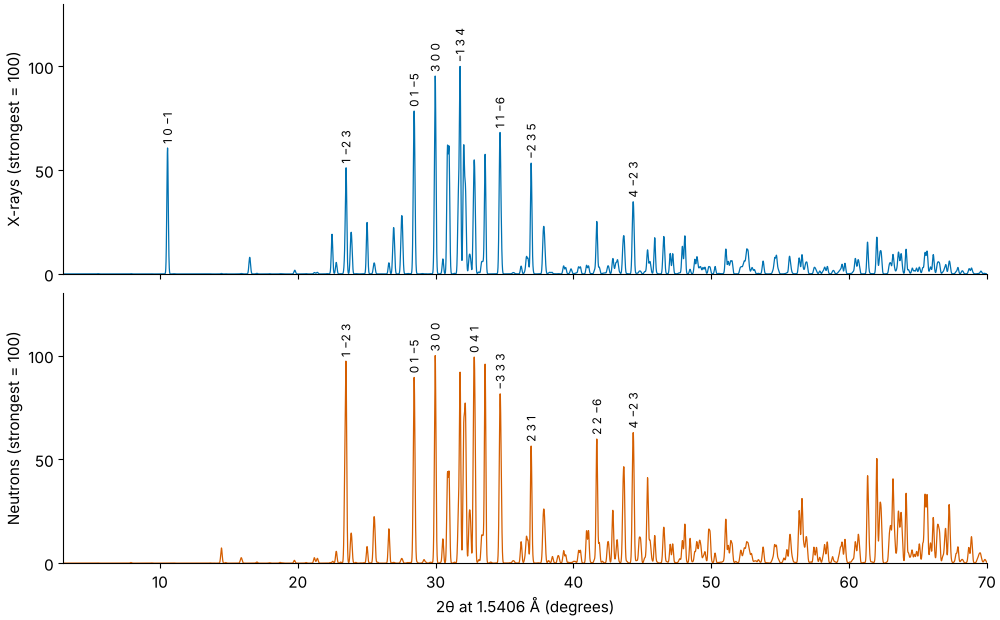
The calculated powder pattern of S11, for X-rays (top) and neutrons (bottom). Lines are given a full width of 0.12°, and some strong peaks are labelled, in the conventional cell of S11, by the reflection that adds the most at their top.

### Polymorph S11

DFT's static cell, in P1, has a = 9.425, b = 11.709 and c = 16.235 Å, with α = 90.6°, β = 98.2° and γ = 107.7°. The thermal strain comes from the learned potential's phonons in twelve strained cells. To first order it is the elastic compliance times Σ E·γ/V, where E is a mode's energy with its zero-point part, γ its Grüneisen tensor and V the volume. At 300 K that gives 0.72%, 0.46% and 0.15% along a, b and c. The cell then has a = 9.492, b = 11.763 and c = 16.260 Å, with α = 90.3°, β = 98.4° and γ = 107.8°, which is 1.3% larger in volume. The fractional coordinates are left as DFT's.

#### Thermal motion

An atom of mass m has U = Σ E·e·e*/(m·ω²), averaged over the mesh's wave vectors and summed over the branches, where E is a mode's energy with its zero-point part and e the atom's part of its eigenvector. These come from the learned potential's harmonic phonons, on a mesh of 8×8×4. A finite mesh misses a little of the longest waves' motion. At 300 K the distinct sites have the following, in Å², with B = 8π²U for the mean.

| Element and Wyckoff letter | x | y | z | Least U | Middle | Greatest | Mean U | B |
| --- | --- | --- | --- | --- | --- | --- | --- | --- |
| Cl a | 0.1480 | 0.5838 | 0.0763 | 0.0119 | 0.0173 | 0.0455 | 0.0249 | 1.97 |
| Cl a | 0.0385 | 0.8625 | 0.9640 | 0.0117 | 0.0187 | 0.0509 | 0.0271 | 2.14 |
| Cl a | 0.5058 | 0.7079 | 0.6036 | 0.0123 | 0.0141 | 0.0562 | 0.0275 | 2.17 |
| Cl a | 0.6234 | 0.4449 | 0.7209 | 0.0125 | 0.0141 | 0.0576 | 0.0280 | 2.21 |
| Cl a | 0.4722 | 0.2474 | 0.4046 | 0.0120 | 0.0154 | 0.0633 | 0.0302 | 2.39 |
| Cl a | 0.3699 | 0.5252 | 0.2999 | 0.0119 | 0.0166 | 0.0616 | 0.0300 | 2.37 |
| Cl a | 0.8453 | 0.4030 | 0.9278 | 0.0121 | 0.0160 | 0.0527 | 0.0269 | 2.13 |
| Cl a | 0.9473 | 0.1252 | 0.0321 | 0.0118 | 0.0185 | 0.0631 | 0.0311 | 2.46 |
| Cl a | 0.8122 | 0.9427 | 0.7287 | 0.0122 | 0.0148 | 0.0701 | 0.0324 | 2.56 |
| Cl a | 0.6946 | 0.2059 | 0.6119 | 0.0123 | 0.0141 | 0.0726 | 0.0330 | 2.61 |
| Cl a | 0.1690 | 0.0681 | 0.2549 | 0.0125 | 0.0146 | 0.0752 | 0.0341 | 2.69 |
| Cl a | 0.2796 | 0.7877 | 0.3701 | 0.0124 | 0.0142 | 0.0609 | 0.0292 | 2.30 |
| Ge a | 0.1653 | 0.2484 | 0.8005 | 0.0093 | 0.0105 | 0.0157 | 0.0118 | 0.93 |
| Ge a | 0.1297 | 0.6742 | 0.7645 | 0.0097 | 0.0104 | 0.0151 | 0.0117 | 0.93 |
| Ge a | 0.5301 | 0.6459 | 0.9037 | 0.0093 | 0.0105 | 0.0161 | 0.0120 | 0.94 |
| Ge a | 0.4910 | 0.0710 | 0.8654 | 0.0096 | 0.0102 | 0.0156 | 0.0118 | 0.93 |
| Ge a | 0.4947 | 0.9143 | 0.1339 | 0.0096 | 0.0104 | 0.0154 | 0.0118 | 0.93 |
| Ge a | 0.4587 | 0.3408 | 0.0954 | 0.0094 | 0.0105 | 0.0154 | 0.0117 | 0.93 |
| Ge a | 0.8590 | 0.3097 | 0.2371 | 0.0095 | 0.0103 | 0.0157 | 0.0118 | 0.93 |
| Ge a | 0.8225 | 0.7363 | 0.1987 | 0.0093 | 0.0105 | 0.0160 | 0.0119 | 0.94 |
| Ge a | 0.8264 | 0.5794 | 0.4670 | 0.0096 | 0.0101 | 0.0156 | 0.0118 | 0.93 |
| Ge a | 0.7875 | 0.0047 | 0.4289 | 0.0096 | 0.0105 | 0.0162 | 0.0121 | 0.95 |
| Ge a | 0.1877 | 0.9767 | 0.5677 | 0.0095 | 0.0104 | 0.0157 | 0.0119 | 0.94 |
| Ge a | 0.1525 | 0.4023 | 0.5320 | 0.0093 | 0.0102 | 0.0159 | 0.0118 | 0.93 |
| Sr a | 0.3367 | 0.8247 | 0.9471 | 0.0103 | 0.0126 | 0.0158 | 0.0129 | 1.02 |
| Sr a | 0.4809 | 0.6179 | 0.0951 | 0.0103 | 0.0127 | 0.0171 | 0.0133 | 1.05 |
| Sr a | 0.1761 | 0.7021 | 0.5709 | 0.0112 | 0.0133 | 0.0148 | 0.0131 | 1.03 |
| Sr a | 0.3228 | 0.4957 | 0.7161 | 0.0111 | 0.0133 | 0.0157 | 0.0133 | 1.05 |
| Sr a | 0.1724 | 0.4801 | 0.9039 | 0.0102 | 0.0128 | 0.0222 | 0.0151 | 1.19 |
| Sr a | 0.9022 | 0.4615 | 0.6437 | 0.0100 | 0.0130 | 0.0237 | 0.0156 | 1.23 |
| Sr a | 0.4946 | 0.8400 | 0.7635 | 0.0096 | 0.0131 | 0.0242 | 0.0157 | 1.24 |
| Sr a | 0.7501 | 0.8592 | 0.0232 | 0.0100 | 0.0122 | 0.0234 | 0.0152 | 1.20 |
| Sr a | 0.1580 | 0.8256 | 0.1653 | 0.0099 | 0.0158 | 0.0292 | 0.0183 | 1.45 |
| Sr a | 0.8335 | 0.6476 | 0.8414 | 0.0099 | 0.0165 | 0.0369 | 0.0211 | 1.67 |
| Sr a | 0.6678 | 0.4898 | 0.2805 | 0.0106 | 0.0126 | 0.0173 | 0.0135 | 1.07 |
| Sr a | 0.8081 | 0.2839 | 0.4313 | 0.0108 | 0.0120 | 0.0155 | 0.0128 | 1.01 |
| Sr a | 0.5096 | 0.3667 | 0.9011 | 0.0105 | 0.0120 | 0.0153 | 0.0126 | 1.00 |
| Sr a | 0.6496 | 0.1606 | 0.0519 | 0.0105 | 0.0128 | 0.0166 | 0.0133 | 1.05 |
| Sr a | 0.4961 | 0.1472 | 0.2347 | 0.0100 | 0.0132 | 0.0236 | 0.0156 | 1.23 |
| Sr a | 0.2383 | 0.1267 | 0.9755 | 0.0101 | 0.0124 | 0.0219 | 0.0148 | 1.17 |
| Sr a | 0.8214 | 0.5032 | 0.0978 | 0.0099 | 0.0128 | 0.0234 | 0.0154 | 1.21 |
| Sr a | 0.0792 | 0.5239 | 0.3568 | 0.0097 | 0.0127 | 0.0234 | 0.0153 | 1.21 |
| Sr a | 0.4852 | 0.4895 | 0.4923 | 0.0100 | 0.0156 | 0.0419 | 0.0225 | 1.78 |
| Sr a | 0.1587 | 0.3246 | 0.1663 | 0.0098 | 0.0182 | 0.0304 | 0.0195 | 1.54 |
| Sr a | 0.9948 | 0.1550 | 0.6163 | 0.0112 | 0.0134 | 0.0156 | 0.0134 | 1.06 |
| Sr a | 0.1420 | 0.9486 | 0.7610 | 0.0116 | 0.0133 | 0.0164 | 0.0138 | 1.09 |
| Sr a | 0.8361 | 0.0324 | 0.2375 | 0.0116 | 0.0132 | 0.0171 | 0.0140 | 1.10 |
| Sr a | 0.9807 | 0.8256 | 0.3852 | 0.0112 | 0.0127 | 0.0147 | 0.0129 | 1.02 |
| Sr a | 0.8232 | 0.8106 | 0.5688 | 0.0098 | 0.0128 | 0.0224 | 0.0150 | 1.18 |
| Sr a | 0.5667 | 0.7914 | 0.3093 | 0.0102 | 0.0128 | 0.0232 | 0.0154 | 1.22 |
| Sr a | 0.1451 | 0.1705 | 0.4284 | 0.0098 | 0.0128 | 0.0235 | 0.0154 | 1.21 |
| Sr a | 0.4153 | 0.1895 | 0.6885 | 0.0099 | 0.0134 | 0.0249 | 0.0160 | 1.27 |
| Sr a | 0.8322 | 0.1611 | 0.8400 | 0.0099 | 0.0162 | 0.0437 | 0.0233 | 1.84 |
| Sr a | 0.4844 | 0.0030 | 0.4913 | 0.0101 | 0.0150 | 0.0460 | 0.0237 | 1.87 |

| T (K) | Mean U of Cl | Mean U of Ge | Mean U of Sr |
| --- | --- | --- | --- |
| 0 | 0.0049 | 0.0022 | 0.0023 |
| 100 | 0.0108 | 0.0044 | 0.0056 |
| 200 | 0.0200 | 0.0081 | 0.0106 |
| 300 | 0.0296 | 0.0118 | 0.0157 |
| 400 | 0.0392 | 0.0157 | 0.0209 |
| 600 | 0.0585 | 0.0234 | 0.0312 |
| 900 | 0.0876 | 0.0351 | 0.0467 |

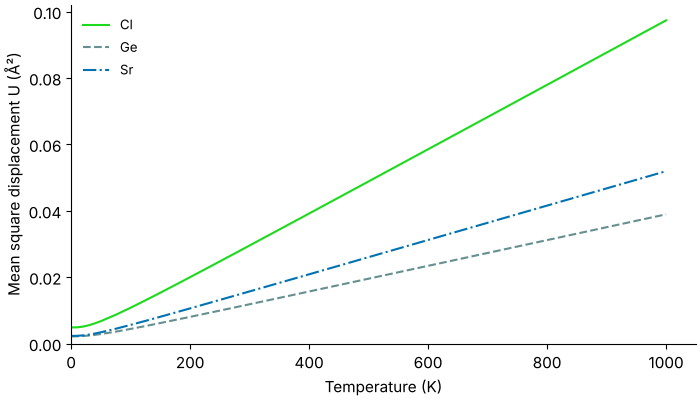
The harmonic mean square displacement along one direction in S11, averaged over directions and over each element's atoms. What remains at 0 K is zero-point motion.

#### The strongest X-ray line, worked through

For 1 0 −1, d = 8.3751 Å, so 2θ = 10.55° and sin θ/λ = 0.0597 per Å. Each element's sum is over its atoms in the calculated cell of 54, and holds their phases and thermal factors.

| Element | f (electrons) | Sum, real part | Imaginary part |
| --- | --- | --- | --- |
| Cl | 16.31 | 10.365 | −0.483 |
| Ge | 31.01 | −8.154 | 0.382 |
| Sr | 36.40 | −4.592 | 0.214 |

Adding f times each sum gives |F| = 251.2 electrons. The line's strength is |F|² times the number of equivalent reflections, 2, times the Lorentz and polarisation factor (1 + cos²2θ)/(sin²θ·cos θ) = 233.4. Neutrons have the same form without the factor 1 + cos²2θ.

#### Lines

From 2θ = 3.1° to 70°, 380 distinct reflections reach 1% of the strongest for X-rays or for neutrons. These are the 150 strongest. Reflections that overlap are listed apart.

| h k l | d (Å) | 2θ (°) | Equivalents | X-ray F (electrons) | X-ray strength (strongest = 100) | Neutron F (fm) | Neutron strength (strongest = 100) |
| --- | --- | --- | --- | --- | --- | --- | --- |
| 1 0 −1 | 8.3751 | 10.55 | 2 | 251.2 | 100.0 | 0.3 | 0.0 |
| −1 2 3 | 3.9515 | 22.48 | 2 | 216.7 | 15.9 | 2.9 | 0.0 |
| 1 2 1 | 3.9498 | 22.49 | 2 | 214.3 | 15.5 | 2.5 | 0.0 |
| −1 3 1 | 3.7970 | 23.41 | 2 | 151.6 | 7.1 | 93.6 | 33.1 |
| −2 1 3 | 3.7945 | 23.43 | 2 | 78.5 | 1.9 | 50.2 | 9.5 |
| 2 1 −1 | 3.7930 | 23.43 | 2 | 78.6 | 1.9 | 49.4 | 9.2 |
| 1 1 3 | 3.7840 | 23.49 | 2 | 148.9 | 6.8 | 94.5 | 33.6 |
| 1 −2 3 | 3.7809 | 23.51 | 2 | 495.7 | 75.6 | 163.0 | 99.6 |
| 0 3 0 | 3.7288 | 23.84 | 2 | 265.2 | 21.0 | 60.3 | 13.3 |
| 0 1 4 | 3.7179 | 23.92 | 2 | 263.3 | 20.6 | 61.0 | 13.5 |
| 2 −2 2 | 3.5547 | 25.03 | 2 | 387.9 | 40.6 | 59.6 | 11.8 |
| 1 −3 2 | 3.4883 | 25.52 | 2 | 148.1 | 5.7 | 82.5 | 21.8 |
| 1 −1 4 | 3.4788 | 25.59 | 2 | 145.3 | 5.4 | 80.7 | 20.8 |
| 0 2 −4 | 3.3467 | 26.61 | 2 | 193.4 | 8.9 | 91.4 | 24.7 |
| 2 −3 1 | 3.3085 | 26.93 | 2 | 323.7 | 24.2 | 11.1 | 0.4 |
| 2 −1 3 | 3.2999 | 27.00 | 2 | 315.5 | 22.9 | 11.3 | 0.4 |
| −2 3 2 | 3.2391 | 27.51 | 2 | 375.0 | 31.1 | 28.9 | 2.3 |
| 2 1 2 | 3.2301 | 27.59 | 2 | 377.6 | 31.3 | 27.9 | 2.1 |
| 0 3 −3 | 3.1385 | 28.42 | 2 | 604.5 | 75.4 | 172.5 | 77.7 |
| 0 1 −5 | 3.1320 | 28.48 | 2 | 616.6 | 78.1 | 175.2 | 79.8 |
| −3 2 2 | 2.9806 | 29.95 | 2 | 677.5 | 84.6 | 183.8 | 79.8 |
| 3 0 0 | 2.9767 | 29.99 | 2 | 680.8 | 85.1 | 185.7 | 81.3 |
| 3 −2 1 | 2.9255 | 30.53 | 2 | 259.4 | 11.9 | 87.4 | 17.4 |
| 1 −4 1 | 2.8950 | 30.86 | 2 | 739.0 | 94.4 | 164.3 | 60.3 |
| 1 0 5 | 2.8841 | 30.98 | 2 | 739.9 | 93.8 | 166.0 | 61.1 |
| 2 2 −3 | 2.8250 | 31.65 | 2 | 425.8 | 29.7 | 89.1 | 16.9 |
| 2 0 −5 | 2.8232 | 31.67 | 2 | 421.0 | 29.0 | 87.8 | 16.4 |
| −1 3 4 | 2.8139 | 31.78 | 2 | 711.1 | 82.1 | 180.0 | 68.5 |
| 1 3 2 | 2.8129 | 31.79 | 2 | 702.8 | 80.1 | 177.9 | 66.9 |
| 3 0 −3 | 2.7917 | 32.03 | 2 | 709.4 | 80.3 | 182.5 | 69.4 |
| 2 −4 0 | 2.7899 | 32.06 | 2 | 304.3 | 14.7 | 88.4 | 16.3 |
| 3 −3 0 | 2.7838 | 32.13 | 2 | 453.1 | 32.5 | 168.0 | 58.4 |
| 2 0 4 | 2.7796 | 32.18 | 2 | 303.3 | 14.5 | 87.9 | 16.0 |
| 3 −1 2 | 2.7783 | 32.19 | 2 | 452.6 | 32.3 | 165.5 | 56.5 |
| −1 4 2 | 2.7575 | 32.44 | 2 | 281.3 | 12.3 | 120.0 | 29.3 |
| 1 2 4 | 2.7501 | 32.53 | 2 | 266.6 | 11.0 | 115.7 | 27.1 |
| 0 4 1 | 2.7309 | 32.77 | 2 | 635.5 | 61.3 | 223.8 | 100.0 |
| 0 2 5 | 2.7245 | 32.85 | 2 | 635.6 | 61.0 | 224.2 | 99.9 |
| 0 4 −2 | 2.6854 | 33.34 | 2 | 241.2 | 8.5 | 95.1 | 17.5 |
| 0 0 6 | 2.6772 | 33.44 | 2 | 233.3 | 7.9 | 91.3 | 16.0 |
| −3 1 4 | 2.6658 | 33.59 | 2 | 582.4 | 48.8 | 196.2 | 73.4 |
| 3 1 −2 | 2.6650 | 33.60 | 2 | 569.0 | 46.6 | 191.8 | 70.1 |
| 1 3 −4 | 2.5874 | 34.64 | 2 | 593.5 | 47.4 | 144.3 | 37.5 |
| 1 1 −6 | 2.5840 | 34.69 | 2 | 595.6 | 47.6 | 144.8 | 37.7 |
| −3 3 3 | 2.5839 | 34.69 | 2 | 409.5 | 22.5 | 152.6 | 41.8 |
| 3 1 1 | 2.5789 | 34.76 | 2 | 436.6 | 25.5 | 160.8 | 46.3 |
| −3 4 1 | 2.4533 | 36.60 | 2 | 319.8 | 12.2 | 100.1 | 16.3 |
| 3 0 3 | 2.4459 | 36.71 | 2 | 309.1 | 11.3 | 96.1 | 14.9 |
| −2 3 5 | 2.4324 | 36.93 | 2 | 601.5 | 42.3 | 159.9 | 41.0 |
| 2 3 1 | 2.4311 | 36.94 | 2 | 600.1 | 42.1 | 160.7 | 41.3 |
| 1 −4 4 | 2.3777 | 37.81 | 2 | 462.4 | 23.7 | 124.6 | 23.9 |
| 1 −2 6 | 2.3732 | 37.88 | 2 | 453.7 | 22.8 | 122.2 | 22.8 |
| 0 1 7 | 2.2250 | 40.51 | 2 | 239.3 | 5.5 | 81.1 | 8.9 |
| 2 −5 2 | 2.2018 | 40.96 | 2 | 270.0 | 6.8 | 130.9 | 22.8 |
| 2 −1 6 | 2.1944 | 41.10 | 2 | 260.4 | 6.3 | 131.6 | 22.9 |
| 2 2 −6 | 2.1644 | 41.70 | 2 | 578.4 | 29.9 | 223.2 | 64.1 |
| 1 −5 3 | 2.1621 | 41.74 | 2 | 232.0 | 4.8 | 97.4 | 12.2 |
| 1 −1 7 | 2.1555 | 41.88 | 2 | 228.4 | 4.6 | 99.4 | 12.6 |
| 0 5 2 | 2.1264 | 42.48 | 2 | 229.8 | 4.5 | 92.7 | 10.7 |
| 0 3 6 | 2.1224 | 42.56 | 2 | 233.1 | 4.6 | 95.3 | 11.3 |
| 2 4 −1 | 2.1092 | 42.84 | 2 | 281.2 | 6.7 | 130.8 | 21.0 |
| −2 2 7 | 2.1070 | 42.89 | 2 | 275.4 | 6.4 | 130.7 | 20.9 |
| 4 0 −4 | 2.0938 | 43.17 | 2 | 174.4 | 2.5 | 104.7 | 13.3 |
| −4 4 2 | 2.0747 | 43.59 | 2 | 398.8 | 12.9 | 143.5 | 24.5 |
| −4 3 4 | 2.0728 | 43.63 | 2 | 362.2 | 10.6 | 151.0 | 27.1 |
| 4 1 0 | 2.0699 | 43.70 | 2 | 334.0 | 9.0 | 144.8 | 24.9 |
| 4 0 2 | 2.0699 | 43.70 | 2 | 383.7 | 11.8 | 135.2 | 21.7 |
| 4 −4 1 | 2.0431 | 44.30 | 2 | 662.5 | 34.2 | 217.4 | 54.7 |
| 4 −2 3 | 2.0399 | 44.37 | 2 | 674.5 | 35.4 | 226.6 | 59.3 |
| −2 5 4 | 2.0224 | 44.78 | 2 | 153.0 | 1.8 | 115.5 | 15.2 |
| 2 3 4 | 2.0180 | 44.88 | 2 | 151.5 | 1.7 | 114.8 | 14.9 |
| 3 3 −3 | 1.9972 | 45.37 | 2 | 363.7 | 9.8 | 165.2 | 30.3 |
| −3 1 7 | 1.9962 | 45.40 | 2 | 356.4 | 9.4 | 163.6 | 29.7 |
| 1 5 1 | 1.9910 | 45.52 | 2 | 292.9 | 6.3 | 95.9 | 10.1 |
| −1 3 7 | 1.9881 | 45.59 | 2 | 282.0 | 5.8 | 90.8 | 9.1 |
| −2 4 6 | 1.9758 | 45.89 | 2 | 452.7 | 14.8 | 96.4 | 10.1 |
| 2 4 2 | 1.9749 | 45.91 | 2 | 450.2 | 14.6 | 95.4 | 9.9 |
| 2 4 −4 | 1.9502 | 46.53 | 2 | 515.9 | 18.6 | 120.8 | 15.5 |
| 2 0 −8 | 1.9475 | 46.60 | 2 | 512.6 | 18.3 | 119.8 | 15.2 |
| 2 −6 1 | 1.9309 | 47.02 | 2 | 393.5 | 10.6 | 80.6 | 6.8 |
| 2 0 7 | 1.9235 | 47.21 | 2 | 385.5 | 10.0 | 77.7 | 6.3 |
| 2 −4 6 | 1.8904 | 48.09 | 2 | 662.7 | 28.4 | 159.3 | 25.5 |
| 3 −4 5 | 1.8767 | 48.47 | 2 | 237.2 | 3.6 | 133.3 | 17.6 |
| 0 6 0 | 1.8644 | 48.81 | 2 | 426.1 | 11.4 | 86.8 | 7.4 |
| 0 2 8 | 1.8589 | 48.96 | 2 | 414.9 | 10.7 | 82.2 | 6.6 |
| 2 −5 5 | 1.8512 | 49.18 | 2 | 245.8 | 3.7 | 97.0 | 9.1 |
| 2 −3 7 | 1.8483 | 49.26 | 2 | 255.2 | 4.0 | 97.5 | 9.2 |
| −3 5 5 | 1.8290 | 49.81 | 2 | 290.5 | 5.0 | 149.0 | 21.0 |
| 3 3 3 | 1.8254 | 49.92 | 2 | 284.0 | 4.8 | 144.2 | 19.6 |
| 3 4 −2 | 1.7877 | 51.05 | 2 | 426.7 | 10.3 | 130.6 | 15.5 |
| −3 2 8 | 1.7866 | 51.08 | 2 | 423.9 | 10.1 | 131.9 | 15.8 |
| −3 6 3 | 1.7815 | 51.24 | 2 | 360.0 | 7.3 | 114.0 | 11.7 |
| 3 2 5 | 1.7758 | 51.41 | 2 | 360.5 | 7.2 | 116.7 | 12.2 |
| 3 2 −7 | 1.7724 | 51.52 | 2 | 392.6 | 8.5 | 116.1 | 12.1 |
| −1 6 4 | 1.7394 | 52.57 | 2 | 542.4 | 15.6 | 111.7 | 10.8 |
| 1 4 6 | 1.7363 | 52.67 | 2 | 542.1 | 15.5 | 114.5 | 11.3 |
| −5 5 1 | 1.6796 | 54.60 | 2 | 426.2 | 8.8 | 109.7 | 9.8 |
| 5 −1 3 | 1.6760 | 54.72 | 2 | 428.2 | 8.8 | 108.6 | 9.6 |
| 3 0 −9 | 1.6474 | 55.76 | 2 | 282.7 | 3.7 | 108.1 | 9.2 |
| −3 7 1 | 1.6311 | 56.36 | 2 | 460.8 | 9.6 | 185.6 | 26.7 |
| 1 6 −4 | 1.6293 | 56.43 | 2 | 352.3 | 5.6 | 153.6 | 18.2 |
| 1 0 −10 | 1.6254 | 56.58 | 2 | 342.2 | 5.2 | 151.8 | 17.8 |
| 3 1 7 | 1.6249 | 56.60 | 2 | 474.9 | 10.1 | 188.1 | 27.3 |
| −1 7 2 | 1.6219 | 56.71 | 2 | 231.5 | 2.4 | 120.4 | 11.1 |
| 1 3 8 | 1.6171 | 56.89 | 2 | 240.2 | 2.5 | 126.0 | 12.1 |
| −2 7 3 | 1.6028 | 57.45 | 2 | 189.4 | 1.6 | 116.8 | 10.3 |
| 2 3 7 | 1.5979 | 57.64 | 2 | 180.9 | 1.4 | 116.4 | 10.1 |
| 0 7 −2 | 1.5834 | 58.22 | 2 | 295.2 | 3.7 | 121.6 | 10.9 |
| 0 1 10 | 1.5784 | 58.42 | 2 | 296.7 | 3.7 | 123.2 | 11.1 |
| 1 −7 4 | 1.5523 | 59.50 | 2 | 428.7 | 7.3 | 136.5 | 13.3 |
| 1 −1 10 | 1.5475 | 59.71 | 2 | 458.8 | 8.3 | 149.4 | 15.8 |
| 3 5 −4 | 1.5251 | 60.67 | 2 | 355.4 | 4.8 | 115.4 | 9.2 |
| −3 1 10 | 1.5233 | 60.75 | 2 | 356.0 | 4.8 | 115.8 | 9.3 |
| 1 4 −9 | 1.5101 | 61.34 | 2 | 813.3 | 24.7 | 289.3 | 57.0 |
| −3 5 8 | 1.5085 | 61.41 | 2 | 157.3 | 0.9 | 117.6 | 9.4 |
| 3 5 2 | 1.5078 | 61.44 | 2 | 168.7 | 1.1 | 121.7 | 10.1 |
| −6 2 5 | 1.4956 | 62.00 | 2 | 574.4 | 12.0 | 217.0 | 31.6 |
| 6 0 −3 | 1.4950 | 62.03 | 2 | 623.3 | 14.1 | 236.5 | 37.5 |
| −1 3 10 | 1.4916 | 62.18 | 2 | 315.6 | 3.6 | 117.1 | 9.1 |
| −6 4 4 | 1.4903 | 62.25 | 2 | 568.7 | 11.7 | 214.6 | 30.7 |
| 6 0 0 | 1.4884 | 62.34 | 2 | 543.9 | 10.7 | 201.4 | 27.0 |
| 2 −6 7 | 1.4760 | 62.92 | 2 | 399.4 | 5.6 | 149.5 | 14.7 |
| 2 −4 9 | 1.4742 | 63.00 | 2 | 404.2 | 5.7 | 154.8 | 15.7 |
| −6 5 2 | 1.4730 | 63.06 | 2 | 307.7 | 3.3 | 143.2 | 13.4 |
| 6 −1 2 | 1.4705 | 63.18 | 2 | 327.8 | 3.8 | 152.3 | 15.1 |
| −1 6 7 | 1.4704 | 63.18 | 2 | 382.0 | 5.1 | 179.5 | 21.0 |
| 1 6 5 | 1.4702 | 63.20 | 2 | 387.6 | 5.3 | 179.5 | 21.0 |
| −1 7 5 | 1.4627 | 63.56 | 2 | 368.5 | 4.7 | 128.4 | 10.7 |
| 0 7 −5 | 1.4619 | 63.60 | 2 | 568.8 | 11.1 | 177.7 | 20.4 |
| 1 5 7 | 1.4605 | 63.66 | 2 | 375.8 | 4.9 | 130.9 | 11.0 |
| 0 1 −11 | 1.4579 | 63.79 | 2 | 554.6 | 10.5 | 170.6 | 18.7 |
| 5 2 −6 | 1.4508 | 64.14 | 2 | 518.4 | 9.1 | 193.7 | 23.9 |
| 5 0 −8 | 1.4507 | 64.15 | 2 | 534.4 | 9.7 | 197.0 | 24.8 |
| −4 7 5 | 1.4241 | 65.49 | 2 | 457.4 | 6.8 | 179.6 | 20.0 |
| −5 5 7 | 1.4237 | 65.51 | 2 | 321.8 | 3.3 | 135.1 | 11.3 |
| −4 6 7 | 1.4231 | 65.54 | 2 | 491.2 | 7.8 | 173.7 | 18.7 |
| 5 3 1 | 1.4217 | 65.61 | 2 | 335.3 | 3.6 | 135.8 | 11.4 |
| 4 4 3 | 1.4208 | 65.66 | 2 | 501.4 | 8.1 | 175.7 | 19.0 |
| 4 3 5 | 1.4203 | 65.69 | 2 | 436.5 | 6.1 | 174.5 | 18.8 |
| 4 −7 4 | 1.4157 | 65.93 | 2 | 383.9 | 4.7 | 139.7 | 12.0 |
| 4 −3 8 | 1.4124 | 66.10 | 2 | 409.1 | 5.3 | 148.8 | 13.5 |
| −2 6 8 | 1.4069 | 66.39 | 2 | 285.7 | 2.6 | 121.6 | 9.0 |
| 5 −6 4 | 1.4051 | 66.49 | 2 | 446.0 | 6.2 | 161.4 | 15.8 |
| 5 −4 6 | 1.4035 | 66.58 | 2 | 458.5 | 6.6 | 168.9 | 17.3 |
| 6 0 −6 | 1.3959 | 66.99 | 2 | 242.9 | 1.8 | 137.3 | 11.3 |
| 4 −8 0 | 1.3949 | 67.04 | 2 | 363.3 | 4.1 | 130.8 | 10.3 |
| 4 5 −2 | 1.3912 | 67.24 | 2 | 324.0 | 3.2 | 167.6 | 16.8 |
| −4 3 10 | 1.3907 | 67.27 | 2 | 319.9 | 3.1 | 169.2 | 17.1 |
| 4 0 8 | 1.3898 | 67.32 | 2 | 369.9 | 4.2 | 139.1 | 11.5 |
| 0 8 2 | 1.3655 | 68.68 | 2 | 231.1 | 1.6 | 124.7 | 9.0 |

### Limits

As a test, six supercells were drawn from the harmonic phonons' own distribution of displacements, with zero-point motion. This is the rms force that the harmonic constants miss in them, as a share of the whole, at the first of 100, 300 and 600 K where it passes 40%. The test's supercell is smaller than the phonons', and has harmonic constants of its own. A large share need not shift an element's mean frequency much.

| T (K) | All atoms of S11 | Cl | Ge | Sr |
| --- | --- | --- | --- | --- |
| 300 | 37% | 54% | 21% | 35% |
| 600 | 52% | 67% | 30% | 49% |

Texture, absorption, anomalous scattering and diffuse scattering are left out. The peaks' angles have no error bar, since the learned potential's relaxed structure is too far from DFT's for their lines to be compared. For these phonons DFT's structure of S11 was relaxed afresh in the learned potential, which changed it by −0.2% in volume and up to 0.47 Å in an atom's place. Only the thermal motion and expansion come from the result, which can differ from the search's structure too. In S11 52% of the rms force at 600 K isn't harmonic, so its values at that temperature and above are rough. For Cl in S11 54% of the rms force isn't harmonic at 300 K, so that element's motion is rough from there. No separate long-range electric term is added to the phonons, so the splitting of longitudinal from transverse optical modes is missing at Γ and rough near it.

## Local structure and the atoms' vibrations of polymorph S11

The phonons here are calculated in the learned interatomic potential that was used for the structure search.

Total scattering and X-ray absorption fine structure see distances between atoms, blurred by vibration. Neighbours tend to move together, so the blur is less than their separate motions would give. For two atoms joined by the unit vector d, the mean square relative displacement is σ² = d·U₁·d + d·U₂·d − 2⟨(d·u₁)(d·u₂)⟩, where U is an atom's own mean square displacement and the last term is summed over all the phonons with their phases.

### Polymorph S11

The phonons are the learned potential's, from a supercell of 1188 atoms and a mesh of 8×8×4 wave vectors. Distances are those of its static structure, with no thermal expansion.

#### Near contacts

Each row is a set of contacts that symmetry makes equal, in the first shell of its two elements. Two elements are listed if their shortest distance is within 1.25 times the larger of their nearest-neighbour distances. A shell ends at the widest gap in their distances that begins within 1.35 times the shortest. σ² is in Å². The last column is the share of the two atoms' separate motion at 300 K that their moving together removes.

| Pair | Length (Å) | In the primitive cell | σ² at 20 K | σ² at 100 K | σ² at 200 K | σ² at 300 K | σ² at 450 K | σ² at 600 K | Correlation |
| --- | --- | --- | --- | --- | --- | --- | --- | --- | --- |
| Cl–Cl | 3.518 | 1 | 0.0061 | 0.0082 | 0.0133 | 0.0190 | 0.0279 | 0.0368 | 41% |
| Cl–Cl | 3.556 | 1 | 0.0060 | 0.0080 | 0.0129 | 0.0184 | 0.0269 | 0.0356 | 34% |
| Cl–Cl | 3.559 | 1 | 0.0061 | 0.0082 | 0.0133 | 0.0191 | 0.0280 | 0.0370 | 36% |
| Cl–Cl | 3.560 | 1 | 0.0061 | 0.0082 | 0.0132 | 0.0190 | 0.0278 | 0.0368 | 36% |
| Cl–Cl | 3.612 | 1 | 0.0066 | 0.0091 | 0.0152 | 0.0219 | 0.0322 | 0.0426 | 38% |
| Cl–Cl | 3.637 | 1 | 0.0061 | 0.0083 | 0.0135 | 0.0193 | 0.0283 | 0.0375 | 32% |
| Cl–Cl | 3.777 | 1 | 0.0097 | 0.0179 | 0.0325 | 0.0478 | 0.0711 | 0.0945 | 47% |
| Cl–Cl | 3.810 | 1 | 0.0107 | 0.0216 | 0.0399 | 0.0589 | 0.0877 | 0.1167 | 47% |
| Cl–Cl | 3.985 | 1 | 0.0123 | 0.0268 | 0.0503 | 0.0746 | 0.1112 | 0.1480 | 26% |
| Cl–Cl | 3.989 | 1 | 0.0116 | 0.0244 | 0.0454 | 0.0672 | 0.1002 | 0.1333 | 35% |
| Cl–Cl | 3.996 | 1 | 0.0111 | 0.0223 | 0.0414 | 0.0612 | 0.0912 | 0.1213 | 34% |
| Cl–Cl | 4.004 | 1 | 0.0125 | 0.0275 | 0.0517 | 0.0766 | 0.1143 | 0.1521 | 27% |
| Cl–Cl | 4.029 | 1 | 0.0138 | 0.0330 | 0.0628 | 0.0933 | 0.1393 | 0.1854 | 25% |
| Cl–Cl | 4.029 | 1 | 0.0134 | 0.0306 | 0.0579 | 0.0860 | 0.1283 | 0.1708 | 29% |
| Cl–Cl | 4.032 | 1 | 0.0114 | 0.0232 | 0.0431 | 0.0638 | 0.0950 | 0.1264 | 31% |
| Cl–Cl | 4.063 | 1 | 0.0109 | 0.0213 | 0.0393 | 0.0581 | 0.0865 | 0.1150 | 27% |
| Cl–Cl | 4.437 | 1 | 0.0161 | 0.0415 | 0.0798 | 0.1187 | 0.1774 | 0.2362 | 3% |
| Cl–Cl | 4.451 | 1 | 0.0150 | 0.0370 | 0.0706 | 0.1050 | 0.1568 | 0.2088 | 2% |
| Sr–Cl | 2.986 | 1 | 0.0041 | 0.0054 | 0.0087 | 0.0124 | 0.0181 | 0.0239 | 48% |
| Sr–Cl | 2.990 | 1 | 0.0042 | 0.0055 | 0.0089 | 0.0127 | 0.0186 | 0.0246 | 48% |
| Sr–Cl | 2.994 | 1 | 0.0043 | 0.0056 | 0.0091 | 0.0129 | 0.0190 | 0.0251 | 50% |
| Sr–Cl | 3.001 | 1 | 0.0043 | 0.0056 | 0.0091 | 0.0131 | 0.0192 | 0.0254 | 48% |
| Sr–Cl | 3.003 | 1 | 0.0043 | 0.0056 | 0.0089 | 0.0128 | 0.0187 | 0.0247 | 47% |
| Sr–Cl | 3.008 | 1 | 0.0043 | 0.0058 | 0.0094 | 0.0134 | 0.0197 | 0.0260 | 46% |
| Sr–Cl | 3.008 | 1 | 0.0043 | 0.0057 | 0.0092 | 0.0131 | 0.0192 | 0.0254 | 48% |
| Sr–Cl | 3.008 | 1 | 0.0043 | 0.0057 | 0.0093 | 0.0133 | 0.0195 | 0.0258 | 49% |
| Sr–Cl | 3.010 | 1 | 0.0042 | 0.0056 | 0.0090 | 0.0129 | 0.0188 | 0.0249 | 49% |
| Sr–Cl | 3.011 | 1 | 0.0042 | 0.0055 | 0.0089 | 0.0127 | 0.0186 | 0.0246 | 47% |
| Sr–Cl | 3.011 | 1 | 0.0042 | 0.0056 | 0.0090 | 0.0128 | 0.0188 | 0.0248 | 46% |
| Sr–Cl | 3.012 | 1 | 0.0044 | 0.0058 | 0.0095 | 0.0136 | 0.0200 | 0.0264 | 47% |
| Sr–Cl | 3.012 | 1 | 0.0044 | 0.0059 | 0.0096 | 0.0138 | 0.0203 | 0.0269 | 47% |
| Sr–Cl | 3.013 | 1 | 0.0044 | 0.0059 | 0.0096 | 0.0138 | 0.0202 | 0.0268 | 50% |
| Sr–Cl | 3.014 | 1 | 0.0044 | 0.0059 | 0.0096 | 0.0137 | 0.0201 | 0.0266 | 47% |
| Sr–Cl | 3.014 | 1 | 0.0043 | 0.0056 | 0.0091 | 0.0130 | 0.0191 | 0.0253 | 46% |
| Sr–Cl | 3.015 | 1 | 0.0043 | 0.0057 | 0.0093 | 0.0132 | 0.0194 | 0.0257 | 47% |
| Sr–Cl | 3.015 | 1 | 0.0044 | 0.0058 | 0.0094 | 0.0135 | 0.0198 | 0.0262 | 47% |
| Sr–Cl | 3.018 | 1 | 0.0045 | 0.0060 | 0.0098 | 0.0140 | 0.0206 | 0.0272 | 46% |
| Sr–Cl | 3.021 | 1 | 0.0045 | 0.0060 | 0.0099 | 0.0141 | 0.0208 | 0.0275 | 47% |
| Sr–Cl | 3.022 | 1 | 0.0049 | 0.0070 | 0.0118 | 0.0170 | 0.0251 | 0.0333 | 50% |
| Sr–Cl | 3.023 | 1 | 0.0043 | 0.0058 | 0.0094 | 0.0134 | 0.0197 | 0.0260 | 48% |
| Sr–Cl | 3.024 | 1 | 0.0046 | 0.0063 | 0.0103 | 0.0149 | 0.0219 | 0.0289 | 48% |
| Sr–Cl | 3.028 | 1 | 0.0043 | 0.0057 | 0.0093 | 0.0133 | 0.0196 | 0.0259 | 45% |
| Sr–Cl | 3.028 | 1 | 0.0049 | 0.0071 | 0.0120 | 0.0173 | 0.0256 | 0.0339 | 50% |
| Sr–Cl | 3.033 | 1 | 0.0046 | 0.0063 | 0.0104 | 0.0150 | 0.0221 | 0.0293 | 48% |
| Sr–Cl | 3.036 | 1 | 0.0046 | 0.0062 | 0.0103 | 0.0147 | 0.0217 | 0.0287 | 43% |
| Sr–Cl | 3.041 | 1 | 0.0049 | 0.0070 | 0.0119 | 0.0172 | 0.0253 | 0.0336 | 43% |
| Sr–Cl | 3.046 | 1 | 0.0050 | 0.0073 | 0.0124 | 0.0179 | 0.0264 | 0.0350 | 42% |
| Sr–Cl | 3.046 | 1 | 0.0046 | 0.0063 | 0.0104 | 0.0149 | 0.0219 | 0.0290 | 42% |
| Sr–Cl | 3.053 | 1 | 0.0049 | 0.0072 | 0.0121 | 0.0176 | 0.0259 | 0.0343 | 50% |
| Sr–Cl | 3.056 | 1 | 0.0052 | 0.0076 | 0.0130 | 0.0189 | 0.0279 | 0.0369 | 41% |
| Sr–Cl | 3.061 | 1 | 0.0049 | 0.0071 | 0.0121 | 0.0175 | 0.0258 | 0.0342 | 47% |
| Sr–Cl | 3.062 | 1 | 0.0052 | 0.0078 | 0.0134 | 0.0194 | 0.0287 | 0.0381 | 41% |
| Sr–Cl | 3.064 | 1 | 0.0050 | 0.0073 | 0.0123 | 0.0178 | 0.0263 | 0.0349 | 43% |
| Sr–Cl | 3.064 | 1 | 0.0051 | 0.0078 | 0.0133 | 0.0194 | 0.0286 | 0.0379 | 47% |
| Sr–Cl | 3.072 | 1 | 0.0052 | 0.0075 | 0.0128 | 0.0186 | 0.0274 | 0.0364 | 42% |
| Sr–Cl | 3.075 | 1 | 0.0051 | 0.0076 | 0.0130 | 0.0189 | 0.0279 | 0.0370 | 45% |
| Sr–Cl | 3.078 | 1 | 0.0052 | 0.0078 | 0.0135 | 0.0195 | 0.0289 | 0.0383 | 44% |
| Sr–Cl | 3.079 | 1 | 0.0053 | 0.0085 | 0.0147 | 0.0214 | 0.0317 | 0.0420 | 44% |
| Sr–Cl | 3.084 | 1 | 0.0053 | 0.0077 | 0.0132 | 0.0192 | 0.0283 | 0.0376 | 41% |
| Sr–Cl | 3.090 | 1 | 0.0052 | 0.0077 | 0.0131 | 0.0190 | 0.0281 | 0.0373 | 41% |
| Sr–Cl | 3.104 | 1 | 0.0058 | 0.0095 | 0.0168 | 0.0245 | 0.0363 | 0.0482 | 35% |
| Sr–Cl | 3.108 | 1 | 0.0059 | 0.0094 | 0.0166 | 0.0242 | 0.0359 | 0.0476 | 35% |
| Sr–Cl | 3.126 | 1 | 0.0063 | 0.0107 | 0.0192 | 0.0281 | 0.0418 | 0.0555 | 32% |
| Sr–Cl | 3.129 | 1 | 0.0061 | 0.0098 | 0.0173 | 0.0252 | 0.0374 | 0.0496 | 31% |
| Sr–Cl | 3.170 | 1 | 0.0066 | 0.0112 | 0.0202 | 0.0296 | 0.0440 | 0.0584 | 23% |
| Sr–Cl | 3.173 | 1 | 0.0069 | 0.0124 | 0.0226 | 0.0333 | 0.0495 | 0.0657 | 21% |
| Sr–Cl | 3.197 | 1 | 0.0091 | 0.0196 | 0.0368 | 0.0545 | 0.0813 | 0.1083 | 23% |
| Sr–Cl | 3.205 | 1 | 0.0098 | 0.0220 | 0.0416 | 0.0617 | 0.0921 | 0.1227 | 19% |
| Sr–Cl | 3.228 | 1 | 0.0076 | 0.0156 | 0.0289 | 0.0427 | 0.0637 | 0.0847 | 15% |
| Sr–Cl | 3.245 | 1 | 0.0079 | 0.0168 | 0.0314 | 0.0464 | 0.0692 | 0.0921 | 12% |
| Sr–Cl | 3.248 | 1 | 0.0083 | 0.0186 | 0.0349 | 0.0517 | 0.0770 | 0.1025 | 11% |
| Sr–Cl | 3.250 | 1 | 0.0085 | 0.0192 | 0.0361 | 0.0535 | 0.0798 | 0.1063 | 10% |
| Sr–Cl | 3.252 | 1 | 0.0130 | 0.0356 | 0.0688 | 0.1025 | 0.1533 | 0.2042 | 0% |
| Sr–Cl | 3.261 | 1 | 0.0113 | 0.0287 | 0.0551 | 0.0819 | 0.1225 | 0.1631 | 3% |
| Sr–Cl | 3.270 | 1 | 0.0081 | 0.0176 | 0.0330 | 0.0488 | 0.0728 | 0.0968 | 8% |
| Sr–Cl | 3.270 | 1 | 0.0088 | 0.0209 | 0.0395 | 0.0586 | 0.0875 | 0.1165 | 6% |
| Sr–Cl | 3.290 | 1 | 0.0130 | 0.0361 | 0.0699 | 0.1042 | 0.1558 | 0.2076 | −8% |
| Sr–Cl | 3.331 | 1 | 0.0139 | 0.0402 | 0.0780 | 0.1163 | 0.1740 | 0.2317 | −14% |
| Sr–Cl | 3.561 | 1 | 0.0103 | 0.0261 | 0.0499 | 0.0742 | 0.1109 | 0.1476 | −14% |
| Sr–Cl | 3.636 | 1 | 0.0104 | 0.0263 | 0.0503 | 0.0749 | 0.1118 | 0.1489 | −17% |
| Sr–Cl | 3.655 | 1 | 0.0098 | 0.0237 | 0.0450 | 0.0669 | 0.0999 | 0.1330 | −15% |
| Sr–Cl | 3.697 | 1 | 0.0107 | 0.0270 | 0.0517 | 0.0769 | 0.1149 | 0.1530 | −17% |
| Sr–Cl | 3.722 | 1 | 0.0096 | 0.0225 | 0.0426 | 0.0633 | 0.0945 | 0.1258 | −13% |
| Sr–Cl | 3.725 | 1 | 0.0091 | 0.0206 | 0.0389 | 0.0578 | 0.0862 | 0.1147 | −12% |
| Sr–Cl | 3.949 | 1 | 0.0169 | 0.0547 | 0.1070 | 0.1598 | 0.2393 | 0.3188 | −44% |
| Sr–Cl | 3.977 | 1 | 0.0145 | 0.0435 | 0.0847 | 0.1264 | 0.1891 | 0.2520 | −35% |
| Sr–Cl | 3.994 | 1 | 0.0132 | 0.0366 | 0.0709 | 0.1057 | 0.1581 | 0.2106 | −24% |
| Sr–Cl | 4.020 | 1 | 0.0153 | 0.0463 | 0.0902 | 0.1347 | 0.2016 | 0.2685 | −34% |
| Sr–Cl | 4.022 | 1 | 0.0149 | 0.0445 | 0.0866 | 0.1292 | 0.1934 | 0.2576 | −31% |
| Sr–Cl | 4.031 | 1 | 0.0146 | 0.0435 | 0.0846 | 0.1262 | 0.1889 | 0.2517 | −32% |
| Sr–Ge | 3.132 | 1 | 0.0030 | 0.0040 | 0.0066 | 0.0095 | 0.0140 | 0.0185 | 52% |
| Sr–Ge | 3.135 | 1 | 0.0030 | 0.0041 | 0.0067 | 0.0096 | 0.0142 | 0.0188 | 52% |
| Sr–Ge | 3.136 | 1 | 0.0030 | 0.0040 | 0.0067 | 0.0096 | 0.0142 | 0.0187 | 52% |
| Sr–Ge | 3.136 | 1 | 0.0030 | 0.0041 | 0.0067 | 0.0097 | 0.0142 | 0.0188 | 51% |
| Sr–Ge | 3.137 | 1 | 0.0030 | 0.0041 | 0.0068 | 0.0097 | 0.0143 | 0.0189 | 52% |
| Sr–Ge | 3.140 | 1 | 0.0030 | 0.0041 | 0.0068 | 0.0098 | 0.0145 | 0.0191 | 52% |
| Sr–Ge | 3.140 | 1 | 0.0030 | 0.0041 | 0.0068 | 0.0098 | 0.0144 | 0.0191 | 52% |
| Sr–Ge | 3.141 | 1 | 0.0030 | 0.0041 | 0.0068 | 0.0098 | 0.0144 | 0.0191 | 51% |
| Sr–Ge | 3.141 | 1 | 0.0030 | 0.0041 | 0.0068 | 0.0098 | 0.0145 | 0.0192 | 52% |
| Sr–Ge | 3.142 | 1 | 0.0030 | 0.0041 | 0.0069 | 0.0099 | 0.0146 | 0.0194 | 55% |
| Sr–Ge | 3.144 | 1 | 0.0030 | 0.0041 | 0.0068 | 0.0098 | 0.0144 | 0.0191 | 51% |
| Sr–Ge | 3.146 | 1 | 0.0030 | 0.0042 | 0.0070 | 0.0101 | 0.0148 | 0.0196 | 55% |
| Sr–Ge | 3.147 | 1 | 0.0030 | 0.0042 | 0.0070 | 0.0100 | 0.0148 | 0.0196 | 55% |
| Sr–Ge | 3.150 | 1 | 0.0031 | 0.0043 | 0.0071 | 0.0103 | 0.0151 | 0.0200 | 52% |
| Sr–Ge | 3.151 | 1 | 0.0031 | 0.0042 | 0.0071 | 0.0102 | 0.0150 | 0.0198 | 51% |
| Sr–Ge | 3.152 | 1 | 0.0030 | 0.0042 | 0.0070 | 0.0101 | 0.0148 | 0.0196 | 53% |
| Sr–Ge | 3.153 | 1 | 0.0031 | 0.0042 | 0.0070 | 0.0102 | 0.0150 | 0.0198 | 54% |
| Sr–Ge | 3.155 | 1 | 0.0031 | 0.0043 | 0.0071 | 0.0103 | 0.0151 | 0.0200 | 54% |
| Sr–Ge | 3.162 | 1 | 0.0031 | 0.0044 | 0.0073 | 0.0105 | 0.0155 | 0.0206 | 57% |
| Sr–Ge | 3.162 | 1 | 0.0031 | 0.0043 | 0.0072 | 0.0103 | 0.0152 | 0.0201 | 52% |
| Sr–Ge | 3.166 | 1 | 0.0031 | 0.0044 | 0.0073 | 0.0105 | 0.0155 | 0.0206 | 51% |
| Sr–Ge | 3.167 | 1 | 0.0031 | 0.0044 | 0.0074 | 0.0107 | 0.0157 | 0.0208 | 56% |
| Sr–Ge | 3.169 | 1 | 0.0031 | 0.0044 | 0.0073 | 0.0106 | 0.0156 | 0.0207 | 52% |
| Sr–Ge | 3.169 | 1 | 0.0031 | 0.0045 | 0.0075 | 0.0109 | 0.0160 | 0.0212 | 55% |
| Sr–Ge | 3.173 | 1 | 0.0031 | 0.0045 | 0.0075 | 0.0108 | 0.0160 | 0.0212 | 55% |
| Sr–Ge | 3.174 | 1 | 0.0032 | 0.0045 | 0.0077 | 0.0111 | 0.0163 | 0.0217 | 55% |
| Sr–Ge | 3.175 | 1 | 0.0032 | 0.0045 | 0.0076 | 0.0110 | 0.0162 | 0.0214 | 55% |
| Sr–Ge | 3.176 | 1 | 0.0031 | 0.0044 | 0.0074 | 0.0108 | 0.0159 | 0.0210 | 50% |
| Sr–Ge | 3.179 | 1 | 0.0031 | 0.0044 | 0.0075 | 0.0108 | 0.0159 | 0.0211 | 50% |
| Sr–Ge | 3.184 | 1 | 0.0032 | 0.0046 | 0.0077 | 0.0111 | 0.0164 | 0.0218 | 54% |
| Sr–Ge | 3.185 | 1 | 0.0032 | 0.0045 | 0.0076 | 0.0110 | 0.0162 | 0.0215 | 49% |
| Sr–Ge | 3.187 | 1 | 0.0032 | 0.0046 | 0.0078 | 0.0114 | 0.0168 | 0.0222 | 53% |
| Sr–Ge | 3.189 | 1 | 0.0032 | 0.0047 | 0.0079 | 0.0114 | 0.0169 | 0.0224 | 53% |
| Sr–Ge | 3.193 | 1 | 0.0032 | 0.0047 | 0.0080 | 0.0115 | 0.0170 | 0.0225 | 52% |
| Sr–Ge | 3.195 | 1 | 0.0033 | 0.0047 | 0.0080 | 0.0116 | 0.0171 | 0.0226 | 53% |
| Sr–Ge | 3.201 | 1 | 0.0033 | 0.0048 | 0.0081 | 0.0118 | 0.0174 | 0.0230 | 51% |
| Sr–Ge | 3.201 | 1 | 0.0034 | 0.0050 | 0.0086 | 0.0125 | 0.0185 | 0.0246 | 54% |
| Sr–Ge | 3.204 | 1 | 0.0034 | 0.0050 | 0.0087 | 0.0126 | 0.0186 | 0.0247 | 54% |
| Sr–Ge | 3.206 | 1 | 0.0034 | 0.0052 | 0.0089 | 0.0130 | 0.0192 | 0.0255 | 54% |
| Sr–Ge | 3.217 | 1 | 0.0035 | 0.0054 | 0.0093 | 0.0136 | 0.0201 | 0.0267 | 53% |
| Sr–Ge | 3.222 | 1 | 0.0035 | 0.0054 | 0.0094 | 0.0137 | 0.0202 | 0.0269 | 51% |
| Sr–Ge | 3.229 | 1 | 0.0035 | 0.0055 | 0.0096 | 0.0139 | 0.0206 | 0.0273 | 51% |
| Sr–Ge | 3.247 | 1 | 0.0035 | 0.0053 | 0.0092 | 0.0135 | 0.0199 | 0.0264 | 47% |
| Sr–Ge | 3.249 | 1 | 0.0035 | 0.0054 | 0.0093 | 0.0135 | 0.0200 | 0.0266 | 47% |
| Sr–Ge | 3.262 | 1 | 0.0033 | 0.0051 | 0.0087 | 0.0127 | 0.0187 | 0.0248 | 40% |
| Sr–Ge | 3.264 | 1 | 0.0036 | 0.0056 | 0.0097 | 0.0142 | 0.0210 | 0.0279 | 45% |
| Sr–Ge | 3.269 | 1 | 0.0036 | 0.0057 | 0.0099 | 0.0144 | 0.0214 | 0.0284 | 44% |
| Sr–Ge | 3.270 | 1 | 0.0034 | 0.0051 | 0.0089 | 0.0129 | 0.0191 | 0.0253 | 39% |
| Sr–Ge | 3.271 | 1 | 0.0036 | 0.0056 | 0.0098 | 0.0143 | 0.0211 | 0.0280 | 43% |
| Sr–Ge | 3.273 | 1 | 0.0037 | 0.0058 | 0.0101 | 0.0148 | 0.0219 | 0.0290 | 44% |
| Sr–Ge | 3.273 | 1 | 0.0040 | 0.0069 | 0.0123 | 0.0180 | 0.0267 | 0.0355 | 52% |
| Sr–Ge | 3.275 | 1 | 0.0040 | 0.0067 | 0.0119 | 0.0175 | 0.0259 | 0.0344 | 52% |
| Sr–Ge | 3.279 | 1 | 0.0041 | 0.0070 | 0.0126 | 0.0185 | 0.0274 | 0.0365 | 50% |
| Sr–Ge | 3.281 | 1 | 0.0040 | 0.0070 | 0.0125 | 0.0183 | 0.0272 | 0.0361 | 50% |
| Sr–Ge | 3.283 | 1 | 0.0040 | 0.0069 | 0.0123 | 0.0181 | 0.0269 | 0.0357 | 49% |
| Sr–Ge | 3.283 | 1 | 0.0034 | 0.0053 | 0.0091 | 0.0132 | 0.0196 | 0.0260 | 37% |
| Sr–Ge | 3.288 | 1 | 0.0041 | 0.0070 | 0.0127 | 0.0186 | 0.0276 | 0.0366 | 48% |
| Sr–Ge | 3.288 | 1 | 0.0034 | 0.0054 | 0.0094 | 0.0137 | 0.0202 | 0.0268 | 37% |
| Sr–Ge | 3.291 | 1 | 0.0034 | 0.0054 | 0.0093 | 0.0136 | 0.0201 | 0.0267 | 36% |
| Sr–Ge | 3.293 | 1 | 0.0035 | 0.0055 | 0.0095 | 0.0138 | 0.0205 | 0.0272 | 37% |
| Sr–Ge | 3.303 | 1 | 0.0042 | 0.0075 | 0.0135 | 0.0198 | 0.0294 | 0.0391 | 47% |
| Sr–Ge | 3.304 | 1 | 0.0042 | 0.0075 | 0.0136 | 0.0200 | 0.0297 | 0.0394 | 48% |
| Sr–Ge | 3.307 | 1 | 0.0042 | 0.0075 | 0.0136 | 0.0200 | 0.0297 | 0.0395 | 47% |
| Sr–Ge | 3.309 | 1 | 0.0043 | 0.0077 | 0.0139 | 0.0204 | 0.0303 | 0.0403 | 47% |
| Sr–Ge | 3.316 | 1 | 0.0042 | 0.0076 | 0.0137 | 0.0202 | 0.0300 | 0.0398 | 45% |
| Sr–Ge | 3.317 | 1 | 0.0043 | 0.0077 | 0.0139 | 0.0204 | 0.0304 | 0.0403 | 45% |
| Sr–Ge | 3.319 | 1 | 0.0036 | 0.0059 | 0.0104 | 0.0152 | 0.0225 | 0.0299 | 36% |
| Sr–Ge | 3.320 | 1 | 0.0036 | 0.0059 | 0.0103 | 0.0150 | 0.0223 | 0.0295 | 35% |
| Sr–Ge | 3.326 | 1 | 0.0036 | 0.0060 | 0.0105 | 0.0154 | 0.0228 | 0.0302 | 35% |
| Sr–Ge | 3.329 | 1 | 0.0036 | 0.0059 | 0.0103 | 0.0151 | 0.0223 | 0.0296 | 34% |
| Sr–Ge | 3.343 | 1 | 0.0037 | 0.0062 | 0.0109 | 0.0160 | 0.0237 | 0.0315 | 32% |
| Sr–Ge | 3.347 | 1 | 0.0037 | 0.0061 | 0.0107 | 0.0157 | 0.0232 | 0.0308 | 33% |
| Sr–Ge | 3.352 | 1 | 0.0037 | 0.0061 | 0.0108 | 0.0157 | 0.0233 | 0.0310 | 33% |
| Sr–Ge | 3.354 | 1 | 0.0037 | 0.0061 | 0.0108 | 0.0157 | 0.0233 | 0.0309 | 32% |
| Sr–Ge | 3.357 | 1 | 0.0038 | 0.0063 | 0.0112 | 0.0165 | 0.0244 | 0.0324 | 31% |
| Sr–Ge | 3.360 | 1 | 0.0038 | 0.0061 | 0.0108 | 0.0158 | 0.0234 | 0.0311 | 32% |
| Sr–Ge | 3.366 | 1 | 0.0038 | 0.0061 | 0.0108 | 0.0158 | 0.0235 | 0.0311 | 30% |
| Sr–Ge | 3.373 | 1 | 0.0038 | 0.0061 | 0.0108 | 0.0157 | 0.0233 | 0.0310 | 31% |
| Sr–Ge | 3.374 | 1 | 0.0038 | 0.0063 | 0.0112 | 0.0164 | 0.0243 | 0.0323 | 32% |
| Sr–Ge | 3.386 | 1 | 0.0039 | 0.0064 | 0.0115 | 0.0168 | 0.0249 | 0.0330 | 31% |
| Sr–Ge | 3.391 | 1 | 0.0039 | 0.0065 | 0.0115 | 0.0168 | 0.0249 | 0.0331 | 29% |
| Sr–Ge | 3.397 | 1 | 0.0039 | 0.0064 | 0.0114 | 0.0167 | 0.0247 | 0.0329 | 30% |
| Sr–Ge | 3.407 | 1 | 0.0039 | 0.0066 | 0.0117 | 0.0171 | 0.0254 | 0.0338 | 29% |
| Sr–Ge | 3.412 | 1 | 0.0039 | 0.0066 | 0.0118 | 0.0172 | 0.0256 | 0.0340 | 28% |
| Sr–Ge | 3.448 | 1 | 0.0042 | 0.0075 | 0.0136 | 0.0201 | 0.0298 | 0.0396 | 22% |
| Sr–Ge | 3.450 | 1 | 0.0042 | 0.0076 | 0.0138 | 0.0202 | 0.0301 | 0.0399 | 22% |
| Sr–Ge | 3.453 | 1 | 0.0042 | 0.0076 | 0.0138 | 0.0203 | 0.0301 | 0.0400 | 21% |
| Sr–Ge | 3.457 | 1 | 0.0042 | 0.0077 | 0.0139 | 0.0205 | 0.0305 | 0.0405 | 21% |
| Sr–Ge | 3.483 | 1 | 0.0042 | 0.0078 | 0.0141 | 0.0208 | 0.0309 | 0.0410 | 19% |
| Sr–Ge | 3.487 | 1 | 0.0043 | 0.0079 | 0.0144 | 0.0212 | 0.0316 | 0.0420 | 18% |
| Sr–Ge | 3.489 | 1 | 0.0043 | 0.0080 | 0.0145 | 0.0213 | 0.0317 | 0.0422 | 18% |
| Sr–Ge | 3.493 | 1 | 0.0043 | 0.0081 | 0.0147 | 0.0216 | 0.0321 | 0.0427 | 18% |
| Sr–Ge | 3.505 | 1 | 0.0043 | 0.0080 | 0.0146 | 0.0215 | 0.0320 | 0.0426 | 18% |
| Sr–Ge | 3.505 | 1 | 0.0043 | 0.0080 | 0.0145 | 0.0213 | 0.0317 | 0.0422 | 17% |
| Sr–Ge | 3.527 | 1 | 0.0044 | 0.0084 | 0.0154 | 0.0227 | 0.0338 | 0.0449 | 15% |
| Sr–Ge | 3.538 | 1 | 0.0044 | 0.0086 | 0.0157 | 0.0231 | 0.0344 | 0.0457 | 13% |
| Sr–Sr | 3.497 | 1 | 0.0030 | 0.0045 | 0.0078 | 0.0113 | 0.0166 | 0.0221 | 56% |
| Sr–Sr | 3.507 | 1 | 0.0030 | 0.0045 | 0.0076 | 0.0111 | 0.0164 | 0.0217 | 56% |
| Sr–Sr | 3.507 | 1 | 0.0030 | 0.0045 | 0.0078 | 0.0113 | 0.0166 | 0.0220 | 56% |
| Sr–Sr | 3.508 | 1 | 0.0030 | 0.0045 | 0.0078 | 0.0113 | 0.0167 | 0.0222 | 56% |
| Sr–Sr | 3.518 | 1 | 0.0030 | 0.0045 | 0.0077 | 0.0111 | 0.0165 | 0.0218 | 55% |
| Sr–Sr | 3.527 | 1 | 0.0031 | 0.0046 | 0.0080 | 0.0116 | 0.0172 | 0.0228 | 57% |
| Sr–Sr | 3.529 | 1 | 0.0030 | 0.0045 | 0.0077 | 0.0111 | 0.0165 | 0.0218 | 54% |
| Sr–Sr | 3.539 | 1 | 0.0031 | 0.0047 | 0.0081 | 0.0118 | 0.0174 | 0.0231 | 56% |
| Sr–Sr | 3.546 | 1 | 0.0031 | 0.0046 | 0.0080 | 0.0116 | 0.0171 | 0.0227 | 55% |
| Sr–Sr | 3.550 | 1 | 0.0031 | 0.0046 | 0.0079 | 0.0115 | 0.0170 | 0.0225 | 55% |
| Sr–Sr | 3.551 | 1 | 0.0031 | 0.0047 | 0.0081 | 0.0117 | 0.0173 | 0.0229 | 55% |
| Sr–Sr | 3.564 | 1 | 0.0031 | 0.0046 | 0.0079 | 0.0115 | 0.0170 | 0.0226 | 53% |

Where a shell is narrow, a measurement sees its thermal σ² and the static variance of its lengths added together. By kind, and split at any gap of over 0.2 Å, these are:

| Pair | Contacts in the primitive cell | Mean length (Å) | Static variance (Å²) | Thermal σ² at 20 K (Å²) | At 300 K | Range of lengths (Å) | Range of σ² at 300 K |
| --- | --- | --- | --- | --- | --- | --- | --- |
| Cl–Cl from 3.52 Å | 16 | 3.822 | 0.0430 | 0.0097 | 0.0502 | 3.518 to 4.063 | 0.0184 to 0.0933 |
| Cl–Cl from 4.44 Å | 2 | 4.444 | 0.0000 | 0.0155 | 0.1118 | 4.437 to 4.451 | 0.1050 to 0.1187 |
| Sr–Cl from 2.99 Å | 60 | 3.086 | 0.0088 | 0.0059 | 0.0273 | 2.986 to 3.331 | 0.0124 to 0.1163 |
| Sr–Cl from 3.56 Å | 6 | 3.666 | 0.0033 | 0.0100 | 0.0690 | 3.561 to 3.725 | 0.0578 to 0.0769 |
| Sr–Cl from 3.95 Å | 6 | 3.999 | 0.0008 | 0.0149 | 0.1303 | 3.949 to 4.031 | 0.1057 to 0.1598 |
| Sr–Ge | 96 | 3.273 | 0.0126 | 0.0036 | 0.0145 | 3.132 to 3.538 | 0.0095 to 0.0231 |
| Sr–Sr | 12 | 3.529 | 0.0004 | 0.0031 | 0.0114 | 3.497 to 3.564 | 0.0111 to 0.0118 |

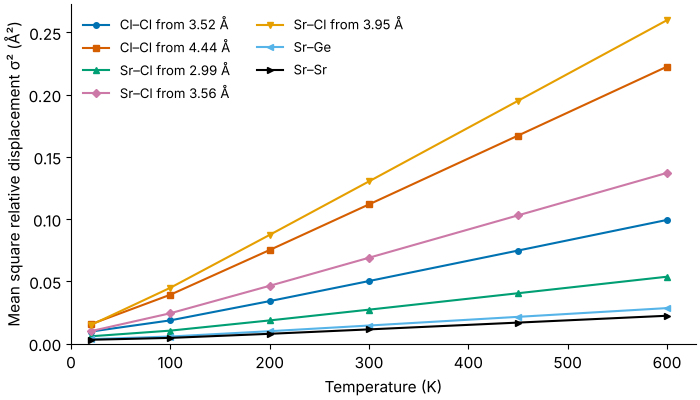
The mean σ² of each kind of near contact in S11. A stiff bond has a small value that rises slowly.

#### Pair distribution

Every pair within 13.5 Å adds a Gaussian of variance σ² at its distance. With ρᵢⱼ(r) the pairs of two elements per Å and per atom, each counted from both of its atoms, ρ the atoms per Å³ and w an element's weight, G(r) = Σ wᵢ·wⱼ·ρᵢⱼ(r)/(⟨w⟩²·r) − 4πr·ρ. Here ρ = 1/31.176. For X-rays w is taken as the atomic number, and for neutrons it is the natural element's scattering length in pymatgen's table. At 300 K, in 1/Å²:

| r (Å) | X-rays | neutrons |
| --- | --- | --- |
| 1.20 | −0.48 | −0.48 |
| 1.30 | −0.52 | −0.52 |
| 1.40 | −0.56 | −0.56 |
| 1.50 | −0.60 | −0.60 |
| 1.60 | −0.64 | −0.64 |
| 1.70 | −0.69 | −0.69 |
| 1.80 | −0.73 | −0.73 |
| 1.90 | −0.77 | −0.77 |
| 2.00 | −0.81 | −0.81 |
| 2.10 | −0.85 | −0.85 |
| 2.20 | −0.89 | −0.89 |
| 2.30 | −0.93 | −0.93 |
| 2.40 | −0.97 | −0.97 |
| 2.50 | −1.00 | −1.00 |
| 2.60 | −1.04 | −1.03 |
| 2.70 | −1.03 | −1.00 |
| 2.80 | −0.87 | −0.69 |
| 2.90 | −0.32 | 0.20 |
| 3.00 | 0.77 | 1.47 |
| 3.10 | 2.18 | 2.46 |
| 3.20 | 2.65 | 2.42 |
| 3.30 | 1.88 | 1.53 |
| 3.40 | 1.07 | 0.80 |
| 3.50 | 0.51 | 0.34 |
| 3.60 | −0.02 | −0.08 |
| 3.70 | −0.04 | −0.23 |
| 3.80 | 0.53 | 0.00 |
| 3.90 | 0.79 | 0.14 |
| 4.00 | 0.54 | 0.08 |
| 4.10 | 0.28 | 0.01 |
| 4.20 | 0.04 | −0.13 |
| 4.30 | −0.20 | −0.32 |
| 4.40 | −0.25 | −0.31 |
| 4.50 | −0.09 | −0.01 |
| 4.60 | 0.01 | 0.26 |
| 4.70 | −0.12 | 0.21 |
| 4.80 | −0.39 | −0.05 |
| 4.90 | −0.58 | −0.23 |
| 5.00 | −0.74 | −0.36 |
| 5.10 | −0.94 | −0.56 |
| 5.20 | −1.16 | −0.84 |
| 5.30 | −1.39 | −1.14 |
| 5.40 | −1.51 | −1.32 |
| 5.50 | −1.38 | −1.26 |
| 5.60 | −0.98 | −0.94 |
| 5.70 | −0.41 | −0.45 |
| 5.80 | 0.37 | 0.24 |
| 5.90 | 1.39 | 1.12 |
| 6.00 | 2.19 | 1.82 |
| 6.10 | 2.12 | 1.84 |
| 6.20 | 1.33 | 1.34 |
| 6.30 | 0.66 | 0.90 |
| 6.40 | 0.60 | 0.81 |
| 6.50 | 0.89 | 0.90 |
| 6.60 | 0.86 | 0.75 |
| 6.70 | 0.31 | 0.23 |
| 6.80 | −0.37 | −0.38 |
| 6.90 | −0.80 | −0.79 |
| 7.00 | −0.84 | −0.85 |
| 7.10 | −0.64 | −0.71 |
| 7.20 | −0.53 | −0.63 |
| 7.30 | −0.57 | −0.68 |
| 7.40 | −0.55 | −0.67 |
| 7.50 | −0.43 | −0.58 |
| 7.60 | −0.44 | −0.60 |
| 7.70 | −0.59 | −0.73 |
| 7.80 | −0.61 | −0.77 |
| 7.90 | −0.40 | −0.55 |
| 8.00 | −0.12 | −0.19 |

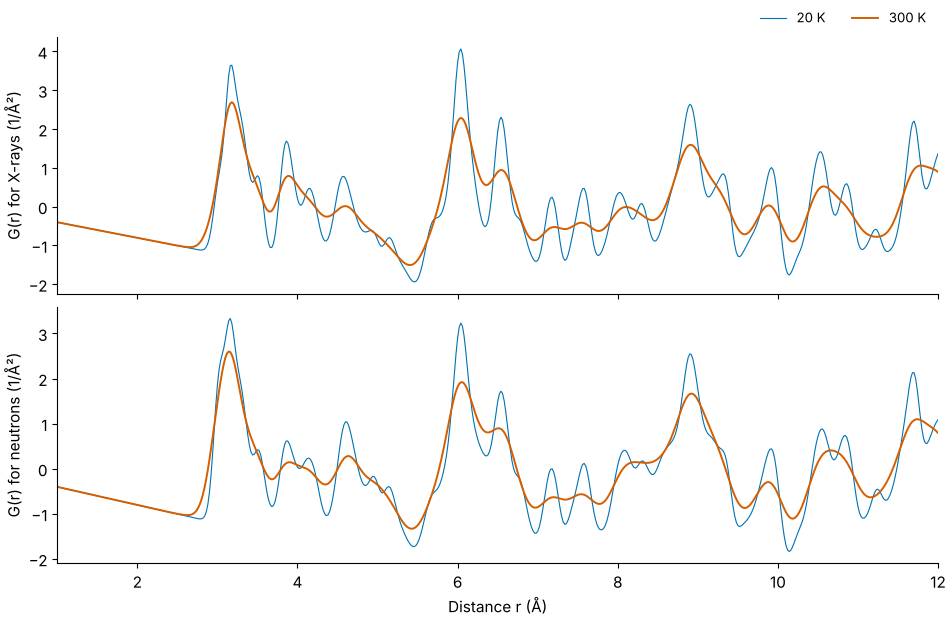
The reduced pair distribution function of S11 at 20 and 300 K, weighted for X-rays and for neutrons. The peaks' widths come from harmonic vibration alone, with no instrument's blur.

#### Kinetic energies and isotopes

An atom's kinetic energy K is half of its share of every mode's energy, and its mean force constant is its mass times its mean square angular frequency. K exceeds the classical 3kT/2 by an amount that, when hot, goes as the force constant over the mass, so among one element's sites the stiffest draws the heavy isotopes most. Modes too soft to count elsewhere are given their classical energy here. For a nominal isotope one unit heavier than the element's mean mass m, whether or not it has one, ln β = (K/kT − 3/2)/(m + 1), to first order in the mass. For the first site below at 300 K that is (40.061/25.852 − 1.5)/(35.45 + 1) = 1.36×10⁻³. Between two phases at equilibrium the difference of their 1000 ln β is the vibrational part of the fractionation, per thousand. In the heaviest elements the nucleus's size matters more.

| Element | Atoms | Nearest neighbour (Å) | K at 20 K (meV) | K at 300 K | K at 600 K | Force constant (N/m) | 1000 ln β at 300 K | At 600 K |
| --- | --- | --- | --- | --- | --- | --- | --- | --- |
| Cl | 1 | 3.008 | 11.572 | 40.061 | 78.202 | 36 | 1.36 | 0.34 |
| Cl | 1 | 2.986 | 11.234 | 40.012 | 78.177 | 35 | 1.31 | 0.33 |
| Cl | 1 | 3.003 | 11.804 | 40.115 | 78.229 | 38 | 1.42 | 0.36 |
| Cl | 1 | 3.008 | 11.987 | 40.151 | 78.247 | 39 | 1.46 | 0.37 |
| Cl | 1 | 3.008 | 11.736 | 40.112 | 78.228 | 38 | 1.42 | 0.36 |
| Cl | 1 | 3.001 | 11.419 | 40.052 | 78.198 | 36 | 1.35 | 0.34 |
| Cl | 1 | 3.014 | 11.792 | 40.112 | 78.228 | 38 | 1.42 | 0.36 |
| Cl | 1 | 2.990 | 11.066 | 39.990 | 78.167 | 34 | 1.29 | 0.32 |
| Cl | 1 | 2.994 | 11.454 | 40.059 | 78.201 | 36 | 1.36 | 0.34 |
| Cl | 1 | 3.013 | 11.879 | 40.140 | 78.242 | 39 | 1.45 | 0.36 |
| Cl | 1 | 3.012 | 11.305 | 40.030 | 78.186 | 36 | 1.33 | 0.33 |
| Cl | 1 | 3.014 | 11.688 | 40.101 | 78.222 | 38 | 1.40 | 0.35 |
| Ge | 1 | 3.141 | 11.604 | 40.010 | 78.175 | 71 | 0.65 | 0.16 |
| Ge | 1 | 3.135 | 11.475 | 39.978 | 78.159 | 70 | 0.63 | 0.16 |
| Ge | 1 | 3.141 | 11.583 | 40.006 | 78.173 | 71 | 0.64 | 0.16 |
| Ge | 1 | 3.140 | 11.555 | 39.995 | 78.168 | 71 | 0.64 | 0.16 |
| Ge | 1 | 3.137 | 11.511 | 39.986 | 78.163 | 70 | 0.63 | 0.16 |
| Ge | 1 | 3.136 | 11.472 | 39.979 | 78.160 | 70 | 0.63 | 0.16 |
| Ge | 1 | 3.132 | 11.501 | 39.985 | 78.163 | 70 | 0.63 | 0.16 |
| Ge | 1 | 3.136 | 11.608 | 40.012 | 78.176 | 72 | 0.65 | 0.16 |
| Ge | 1 | 3.151 | 11.516 | 39.986 | 78.163 | 70 | 0.63 | 0.16 |
| Ge | 1 | 3.146 | 11.609 | 40.010 | 78.175 | 71 | 0.65 | 0.16 |
| Ge | 1 | 3.140 | 11.671 | 40.022 | 78.182 | 72 | 0.65 | 0.16 |
| Ge | 1 | 3.144 | 11.647 | 40.017 | 78.179 | 72 | 0.65 | 0.16 |
| Sr | 1 | 3.011 | 10.110 | 39.745 | 78.042 | 68 | 0.42 | 0.11 |
| Sr | 1 | 3.011 | 10.106 | 39.747 | 78.043 | 68 | 0.42 | 0.11 |
| Sr | 1 | 3.075 | 9.842 | 39.686 | 78.012 | 63 | 0.40 | 0.10 |
| Sr | 1 | 3.061 | 9.899 | 39.699 | 78.019 | 64 | 0.40 | 0.10 |
| Sr | 1 | 3.014 | 9.692 | 39.679 | 78.009 | 63 | 0.39 | 0.10 |
| Sr | 1 | 3.015 | 9.549 | 39.657 | 77.998 | 61 | 0.38 | 0.10 |
| Sr | 1 | 2.994 | 9.515 | 39.657 | 77.998 | 61 | 0.38 | 0.10 |
| Sr | 1 | 2.986 | 9.737 | 39.692 | 78.016 | 64 | 0.40 | 0.10 |
| Sr | 1 | 3.056 | 8.681 | 39.517 | 77.927 | 52 | 0.32 | 0.08 |
| Sr | 1 | 3.022 | 8.545 | 39.505 | 77.921 | 51 | 0.32 | 0.08 |
| Sr | 1 | 3.010 | 10.045 | 39.736 | 78.038 | 67 | 0.42 | 0.11 |
| Sr | 1 | 3.023 | 10.092 | 39.738 | 78.038 | 67 | 0.42 | 0.11 |
| Sr | 1 | 3.028 | 10.080 | 39.734 | 78.036 | 67 | 0.42 | 0.10 |
| Sr | 1 | 3.015 | 10.013 | 39.728 | 78.033 | 66 | 0.41 | 0.10 |
| Sr | 1 | 3.012 | 9.523 | 39.655 | 77.997 | 61 | 0.38 | 0.10 |
| Sr | 1 | 2.990 | 9.747 | 39.688 | 78.014 | 64 | 0.40 | 0.10 |
| Sr | 1 | 3.008 | 9.733 | 39.694 | 78.016 | 64 | 0.40 | 0.10 |
| Sr | 1 | 3.001 | 9.733 | 39.692 | 78.016 | 64 | 0.40 | 0.10 |
| Sr | 1 | 3.046 | 8.497 | 39.499 | 77.918 | 50 | 0.31 | 0.08 |
| Sr | 1 | 3.126 | 8.467 | 39.485 | 77.911 | 49 | 0.31 | 0.08 |
| Sr | 1 | 3.053 | 9.938 | 39.707 | 78.023 | 65 | 0.41 | 0.10 |
| Sr | 1 | 3.064 | 9.859 | 39.697 | 78.018 | 64 | 0.40 | 0.10 |
| Sr | 1 | 3.079 | 9.858 | 39.697 | 78.018 | 64 | 0.40 | 0.10 |
| Sr | 1 | 3.078 | 9.926 | 39.700 | 78.019 | 64 | 0.40 | 0.10 |
| Sr | 1 | 3.012 | 9.608 | 39.664 | 78.001 | 62 | 0.39 | 0.10 |
| Sr | 1 | 3.018 | 9.546 | 39.656 | 77.997 | 61 | 0.38 | 0.10 |
| Sr | 1 | 3.008 | 9.753 | 39.694 | 78.016 | 64 | 0.40 | 0.10 |
| Sr | 1 | 3.008 | 9.560 | 39.665 | 78.002 | 62 | 0.39 | 0.10 |
| Sr | 1 | 3.062 | 8.480 | 39.496 | 77.917 | 50 | 0.31 | 0.08 |
| Sr | 1 | 3.028 | 8.629 | 39.528 | 77.933 | 52 | 0.33 | 0.08 |

### Limits

As a test, six supercells were drawn from the harmonic phonons' own distribution of displacements, with zero-point motion. This is the rms force that the harmonic constants miss in them, as a share of the whole, at the first of 100, 300 and 600 K where it passes 40%. The test's supercell is smaller than the phonons', and has harmonic constants of its own. A large share need not shift an element's mean frequency much.

| T (K) | All atoms of S11 | Cl | Ge | Sr |
| --- | --- | --- | --- | --- |
| 300 | 37% | 54% | 21% | 35% |
| 600 | 52% | 67% | 30% | 49% |

The motion is harmonic, so the peaks are symmetric. These values have no error bar of their own. For these phonons DFT's structure of S11 was relaxed afresh in the learned potential, which changed it by −0.2% in volume and up to 0.47 Å in an atom's place. The phonons are those of the result, which can differ from the search's structure too. In S11 52% of the rms force at 600 K isn't harmonic, so its values at that temperature and above are rough. For Cl in S11 54% of the rms force isn't harmonic at 300 K, so that element's motion is rough from there. No separate long-range electric term is added to the phonons, so the splitting of longitudinal from transverse optical modes is missing at Γ and rough near it. The list of Sr–Sr contacts stops at a gap after 3.564 Å. The next, at 3.774 Å, is still a close one, so the count doesn't give the coordination number. A shell ends at the widest gap in its distances that begins within 1.35 times the shortest. For loose contacts a small change of structure can move that end far, so their counts and means can't be compared between polymorphs. The Cl–Cl contacts stop at 4.451 Å, and the next is at 5.108 Å.

## Optical properties of Sr5Ge2Cl2 in polymorph S11

It is one ordered structure, in space group P1.

#### Set-up

The cell has 54 atoms, and these vectors in Å, which fix the axes x, y and z and all fractional coordinates: a₁ = (9.4246, -0.0050, 0.0036); a₂ = (-3.5498, 11.1583, 0.0129); a₃ = (-2.3146, -0.9456, 16.0412). The ground state is that of r²SCAN+rVV10 in VASP, at 600 eV on a 3×2×2 mesh, with 552 valence electrons.

```
       N       E                     dE             d eps       ncg     rms          rms(c)
DAV:   1    -0.892238875002E+03   -0.89224E+03   -0.18498E+01  5496   0.134E+01    0.735E+01
DAV:   2    -0.892012333440E+03    0.22654E+00   -0.13860E+00  7856   0.511E+00    0.412E+01
DAV:   3    -0.891993142969E+03    0.19190E-01   -0.10835E+00  6968   0.265E+00    0.485E+00
DAV:   4    -0.891967800306E+03    0.25343E-01   -0.23296E-01  7912   0.193E+00    0.373E+00
DAV:   5    -0.891970783300E+03   -0.29830E-02   -0.31514E-02  8528   0.382E-01    0.613E-01
DAV:   6    -0.891970575134E+03    0.20817E-03   -0.15456E-03  7840   0.189E-01    0.265E-01
DAV:   7    -0.891970436714E+03    0.13842E-03   -0.23267E-04  5312   0.650E-02    0.649E-02
DAV:   8    -0.891970404454E+03    0.32261E-04   -0.29956E-05  3792   0.328E-02    0.403E-02
DAV:   9    -0.891970405396E+03   -0.94224E-06   -0.77895E-06  3392   0.178E-02
   1 F= -.89197041E+03 E0= -.89197041E+03  d E =-.269820E-31
```

Its density was then held while many empty bands were found on other meshes. ε₂ is the sum of the squared dipoles of all the vertical transitions at each energy, broadened by Gaussians of 0.1 eV, since tetrahedra need too much memory in so large a cell. This treats electrons and holes as independent, so it has no excitons, no local fields and no transitions that need a phonon. These are the optical run's main settings.

```
ENCUT = 600
NBANDS = 735
ISMEAR = 0
SIGMA = 0.1
METAGGA = R2SCAN
LUSE_VDW = True
BPARAM = 11.95
CPARAM = 0.0093
ICHARG = 11
LOPTICS = True
OMEGAMAX = 120
NEDOS = 12001
CSHIFT = 1e-06
```

#### Convergence

Both meshes are moved off Γ by half a step, along each axis that has more than one point. A point that lies right on a light band's edge gives that edge too much weight, and here the edge is at Γ.

On the 2×1×1 mesh VASP's real part begins with the static tensor:

```
  frequency dependent      REAL DIELECTRIC FUNCTION (independent particle, no local field effects) density-density
     E(ev)        X           Y           Z
    0.000000    9.761295   12.753036   11.118607
```

On the 3×2×2 mesh VASP's real part begins with the static tensor:

```
  frequency dependent      REAL DIELECTRIC FUNCTION (independent particle, no local field effects) density-density
     E(ev)        X           Y           Z
    0.000000   10.743858    9.576423   10.644530
```

| Mesh | Distinct points | Bands | Complete to (eV) | Least direct gap (eV) | ε₁(0) along x | Along y | Along z | Mean |
| --- | --- | --- | --- | --- | --- | --- | --- | --- |
| 2×1×1 | 1 | 736 | 18.62 | 1.032 | 9.753 | 12.714 | 11.096 | 11.187 |
| 3×2×2 | 6 | 736 | 18.51 | 0.967 | 10.732 | 9.568 | 10.636 | 10.312 |

A run is complete up to its top band's lowest level, measured from the valence top. VASP rounds the number of bands up to suit its processors, so two meshes can have unlike numbers. The finer mesh is the one used from here on. As a check, the static limit was also summed directly from the dipoles at the mesh's points, as ε = 1 + (8π e²/V) Σ w r²/ΔE, where r² is the squared dipole as a mean over x, y and z, with e² = 14.400 eV Å, V = 1686.86 Å³ and w each point's weight with its spins. That gives 10.310, against 10.322 from VASP. Up to 16 eV, where both runs are complete, this sum is 10.871 on the coarser mesh and 9.985 on the finer. The table shows how this sum and the oscillator strengths build up with the transitions' energy.

| Up to (eV) | ε₁(0) so far | Electrons' worth of strength |
| --- | --- | --- |
| 1 | 1.292 | 0.33 |
| 2 | 4.392 | 10.34 |
| 3 | 6.730 | 27.44 |
| 4 | 7.988 | 45.63 |
| 5 | 8.594 | 60.37 |
| 6 | 8.983 | 74.60 |
| 7 | 9.229 | 87.21 |
| 8 | 9.431 | 101.08 |
| 10 | 9.699 | 127.23 |
| 12 | 9.863 | 150.98 |
| 14 | 9.936 | 166.12 |
| 16 | 9.985 | 179.34 |
| 18 | 10.011 | 188.58 |
| 20 | 10.041 | 202.41 |
| 22 | 10.120 | 244.75 |
| 24 | 10.200 | 296.99 |
| 26 | 10.258 | 340.53 |
| 28 | 10.281 | 361.00 |
| 30 | 10.293 | 372.95 |
| all | 10.310 | 396.47 |

A complete set of bands would give about the cell's 552 electrons, so 156 are missing, all in transitions above 18.51 eV. One electron's strength at the energy ΔE adds (4π e² ħ²/mV)/ΔE² = 0.82 eV²/ΔE² to the static permittivity. So the permittivity here is too low, by at most 156 × 0.82/18.51² = 0.37, and by less as far as those transitions lie higher.

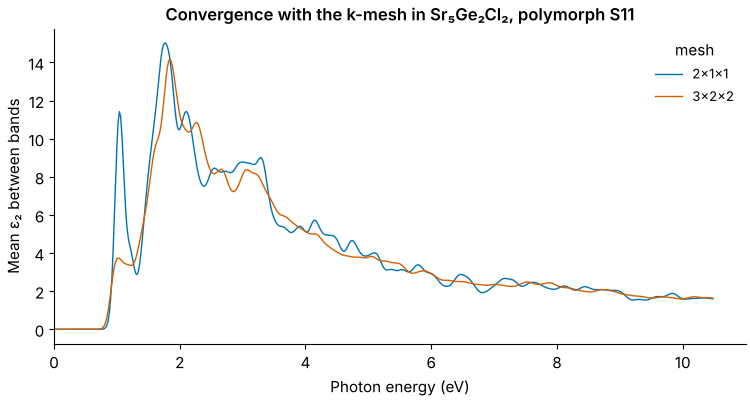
The mean ε₂ of transitions between bands on each k-mesh, as calculated, with no shift and no further smoothing.

#### The gap

The band edges were sought on the finer mesh and in a further run at the held density, at Γ and at the band edges' own points. These are VASP's levels in eV round the gap, where the edges and the least direct gap lie.

```
 k-point     2 :       0.0000    0.0000    0.0000
  band No.  band energies     occupation
    275       3.9067      2.00000
    276       4.1757      2.00000
    277       4.6716      0.00000
    278       5.2162      0.00000
```

So r²SCAN+rVV10 has the valence top at Γ and the conduction bottom at Γ, and its gap is 4.6716 − 4.1757 = 0.496 eV. The least direct gap is 0.496 eV, at Γ.

A semilocal functional tends to make gaps too narrow, so the levels were calculated again in the hybrid HSE06. A gap needs fewer k-points than a spectrum does. It was run at 500 eV on a 2×2×1 mesh, with the band edges' own points added at no weight where the mesh lacks them. r²SCAN was run first with the same settings and no rVV10, to give the starting orbitals and a gap to compare with.

```
 k-point     1 :       0.0000    0.0000    0.0000
  band No.  band energies     occupation
    275       3.9402      2.00000
    276       4.2106      2.00000
    277       4.7451      0.00000
    278       5.2669      0.00000
```

Its gap is 4.7451 − 4.2106 = 0.534 eV, and its least direct gap among these few points 0.534 eV. The hybrid then took these settings and cycles.

```
ENCUT = 500
NBANDS = 336
GGA = PE
LHFCALC = True
HFSCREEN = 0.20787
PRECFOCK = Fast
```

```
       N       E                     dE             d eps       ncg     rms          rms(c)
DAV:   1    -0.368388465490E+03   -0.36839E+03   -0.10613E+01  3008   0.954E+00    0.306E+01
DAV:   2    -0.368514214941E+03   -0.12575E+00   -0.93881E-01  3760   0.242E+00    0.454E+01
DAV:   3    -0.368490167337E+03    0.24048E-01   -0.71839E-02  4160   0.589E-01    0.387E+01
DAV:   4    -0.368480284450E+03    0.98829E-02   -0.25428E-02  2736   0.334E-01    0.293E+01
DAV:   5    -0.368478628679E+03    0.16558E-02   -0.12872E-02  2448   0.270E-01    0.221E+01
DAV:   6    -0.368478507137E+03    0.12154E-03   -0.36229E-03  2160   0.192E-01    0.166E+01
DAV:   7    -0.368478500139E+03    0.69988E-05   -0.11719E-03  1728   0.147E-01
   1 F= -.36847850E+03 E0= -.36847850E+03  d E =-.795200E-19
```

These are its levels at every point that was run.

```
 k-point     1 :       0.0000    0.0000    0.0000
  band No.  band energies     occupation
    275       3.7619      2.00000
    276       4.0834      2.00000
    277       4.7170      0.00000
    278       5.3789      0.00000
 k-point     2 :       0.5000    0.0000    0.0000
  band No.  band energies     occupation
    275       3.5967      2.00000
    276       3.6114      2.00000
    277       5.4438      0.00000
    278       5.4590      0.00000
 k-point     3 :       0.0000    0.5000    0.0000
  band No.  band energies     occupation
    275       3.7984      2.00000
    276       3.8239      2.00000
    277       5.2497      0.00000
    278       5.2645      0.00000
 k-point     4 :       0.5000    0.5000    0.0000
  band No.  band energies     occupation
    275       3.5679      2.00000
    276       3.5730      2.00000
    277       5.4130      0.00000
    278       5.4175      0.00000
```

The valence top lies at Γ and the conduction bottom at Γ, so the gap is 4.7170 − 4.0834 = 0.634 eV. Among these points the least direct gap is 0.634 eV, at Γ. At the same settings the hybrid thus changes the gap by +0.099 eV. Those settings, with no rVV10, a lower cutoff and fewer points, take the gap from r²SCAN+rVV10's 0.496 to 0.534 eV, which no error bar here covers. Against the gap of the spectrum's own bands, HSE06's lies 0.6336 − 0.4959 = 0.1377 eV higher. Moving all their empty levels up by that puts their least direct gap at 0.496 + 0.138 = 0.63 eV.

For an error bar both were run again on a 2×1×1 mesh. First r²SCAN, then HSE06:

```
 k-point     1 :       0.0000    0.0000    0.0000
  band No.  band energies     occupation
    275       3.9468      2.00000
    276       4.2150      2.00000
    277       4.7445      0.00000
    278       5.2678      0.00000
```

```
 k-point     1 :       0.0000    0.0000    0.0000
  band No.  band energies     occupation
    275       3.7576      2.00000
    276       4.0786      2.00000
    277       4.7248      0.00000
    278       5.3829      0.00000
```

Here the gaps are 4.7445 − 4.2150 = 0.530 eV and 4.7248 − 4.0786 = 0.646 eV, so the hybrid's change is +0.117 eV. HSE06's gaps on the two meshes differ by |0.6336 − 0.6462| = 0.0126 eV.

Heavy atoms' orbitals make up part of the band edges, so r²SCAN was also run with spinors and spin–orbit coupling, self-consistently on a 2×1×1 mesh with the band edges' own points added. Without the coupling it gave edges that are already printed above. These are the edges with it, where each level holds one electron.

```
 k-point     1 :       0.0000    0.0000    0.0000
  band No.  band energies     occupation
    549       3.9431      1.00000
    550       3.9431      1.00000
    551       4.2196      1.00000
    552       4.2196      1.00000
    553       4.7444      0.00000
    554       4.7444      0.00000
    555       5.2671      0.00000
    556       5.2672      0.00000
```

The gap goes from 4.7445 − 4.2150 = 0.530 eV to 4.7444 − 4.2196 = 0.525 eV, a change of -0.005 eV. Added to HSE06's gap, that gives 0.63 eV. The spectrum below leaves the coupling out.

#### Which transitions are allowed

A transition's oscillator strength along an axis is f = ΔE |r|² / (ħ²/2m), with r the dipole between its two states, read from VASP's file WAVEDER. It is added up over degenerate levels, for one spin. ħ²/2m is 3.810 eV Å². Here and below, physical constants are CODATA's. V1 is the highest filled band and C1 the lowest empty one. Here a transition counts as allowed if f reaches 0.05 along some axis, as forbidden if it stays under 0.001, and as weak in between. These are the lowest at the points of the further run, among those from at most the 11 highest filled bands to at most the 7 lowest empty ones, with r²SCAN+rVV10's own energies.

At (-0.167, 0.25, 0.25):

| ΔE (eV) | From | To | r² along x, y, z (Å²) | f along x | f along y | f along z | Kind |
| --- | --- | --- | --- | --- | --- | --- | --- |
| 0.967 | V1 (Ge p 58% and Sr d 32%) | C1 (Sr d 35%, Sr s 22%, Ge p 14% and Ge s 13%) | 2.2647, 1.7490, 7.8240 | 0.5750 | 0.4441 | 1.9866 | allowed |
| 1.199 | V2 (Ge p 58% and Sr d 32%) | C1 (Sr d 35%, Sr s 22%, Ge p 14% and Ge s 13%) | 0.0029, 0.0011, 0.0012 | 0.0009 | 0.0003 | 0.0004 | forbidden |
| 1.221 | V3 (Ge p 55% and Sr d 35%) | C1 (Sr d 35%, Sr s 22%, Ge p 14% and Ge s 13%) | 0.0091, 0.0353, 0.0004 | 0.0029 | 0.0113 | 0.0001 | weak |
| 1.233 | V1 (Ge p 58% and Sr d 32%) | C2 (Sr d 78%) | 0.0092, 0.1357, 0.0395 | 0.0030 | 0.0439 | 0.0128 | weak |
| 1.235 | V4 (Ge p 55% and Sr d 34%) | C1 (Sr d 35%, Sr s 22%, Ge p 14% and Ge s 13%) | 0.0300, 0.0080, 0.0008 | 0.0097 | 0.0026 | 0.0003 | weak |
| 1.250 | V5 (Ge p 56% and Sr d 33%) | C1 (Sr d 35%, Sr s 22%, Ge p 14% and Ge s 13%) | 0.0004, 0.0062, 0.0282 | 0.0001 | 0.0020 | 0.0093 | weak |
| 1.282 | V6 (Ge p 55% and Sr d 35%) | C1 (Sr d 35%, Sr s 22%, Ge p 14% and Ge s 13%) | 0.0000, 0.0181, 0.0021 | 0.0000 | 0.0061 | 0.0007 | weak |
| 1.299 | V1 (Ge p 58% and Sr d 32%) | C3 (Sr d 82%) | 0.2965, 0.0001, 0.1401 | 0.1011 | 0.0000 | 0.0478 | allowed |
| 1.317 | V1 (Ge p 58% and Sr d 32%) | C4 (Sr d 79%) | 0.4483, 0.0029, 0.1049 | 0.1549 | 0.0010 | 0.0362 | allowed |
| 1.340 | V1 (Ge p 58% and Sr d 32%) | C5 (Sr d 79%) | 0.0324, 0.1232, 0.0911 | 0.0114 | 0.0433 | 0.0320 | weak |
| 1.356 | V1 (Ge p 58% and Sr d 32%) | C6 (Sr d 71%) | 0.0011, 0.0013, 0.0067 | 0.0004 | 0.0005 | 0.0024 | weak |
| 1.380 | V7 (Ge p 59% and Sr d 24%) | C1 (Sr d 35%, Sr s 22%, Ge p 14% and Ge s 13%) | 0.3519, 0.3604, 0.0238 | 0.1275 | 0.1305 | 0.0086 | allowed |

At Γ:

| ΔE (eV) | From | To | r² along x, y, z (Å²) | f along x | f along y | f along z | Kind |
| --- | --- | --- | --- | --- | --- | --- | --- |
| 0.496 | V1 (Ge p 62% and Sr d 29%) | C1 (Sr s 37%, Ge s 24%, Sr d 18% and Cl s 12%) | 17.4650, 18.7834, 34.7339 | 2.2732 | 2.4448 | 4.5209 | allowed |
| 0.765 | V2 (Ge p 61% and Sr d 29%) | C1 (Sr s 37%, Ge s 24%, Sr d 18% and Cl s 12%) | 0.0011, 7.2930, 3.9606 | 0.0002 | 1.4642 | 0.7951 | allowed |
| 0.793 | V3 (Ge p 59% and Sr d 32%) | C1 (Sr s 37%, Ge s 24%, Sr d 18% and Cl s 12%) | 0.0000, 0.0022, 0.0006 | 0.0000 | 0.0005 | 0.0001 | forbidden |
| 0.799 | V4 (Ge p 60% and Sr d 31%) | C1 (Sr s 37%, Ge s 24%, Sr d 18% and Cl s 12%) | 0.0083, 0.8044, 0.2410 | 0.0017 | 0.1686 | 0.0505 | allowed |
| 0.881 | V5+6 (Ge p 56% and Sr d 34%) | C1 (Sr s 37%, Ge s 24%, Sr d 18% and Cl s 12%) | 0.0090, 0.0098, 0.0039 | 0.0021 | 0.0023 | 0.0009 | weak |
| 0.986 | V7 (Ge p 62% and Sr d 25%) | C1 (Sr s 37%, Ge s 24%, Sr d 18% and Cl s 12%) | 0.0001, 1.3707, 0.6751 | 0.0000 | 0.3548 | 0.1748 | allowed |
| 1.040 | V1 (Ge p 62% and Sr d 29%) | C2 (Sr d 88%) | 0.3104, 1.2820, 1.0913 | 0.0848 | 0.3501 | 0.2980 | allowed |
| 1.078 | V1 (Ge p 62% and Sr d 29%) | C3 (Sr d 76%) | 0.0031, 0.0000, 0.0006 | 0.0009 | 0.0000 | 0.0002 | forbidden |
| 1.111 | V8+9 (Ge p 63% and Sr d 23%) | C1 (Sr s 37%, Ge s 24%, Sr d 18% and Cl s 12%) | 0.0088, 0.0012, 0.0077 | 0.0026 | 0.0004 | 0.0022 | weak |
| 1.130 | V1 (Ge p 62% and Sr d 29%) | C4 (Sr d 80%) | 1.4197, 0.2742, 0.0001 | 0.4210 | 0.0813 | 0.0000 | allowed |
| 1.156 | V1 (Ge p 62% and Sr d 29%) | C5 (Sr d 84%) | 4.5081, 0.1817, 0.1313 | 1.3679 | 0.0551 | 0.0398 | allowed |
| 1.188 | V1 (Ge p 62% and Sr d 29%) | C6 (Sr d 81%) | 0.0019, 0.0046, 0.0006 | 0.0006 | 0.0014 | 0.0002 | weak |

The lowest transition, at Γ, goes from Ge p 62% and Sr d 29% to Sr s 37%, Ge s 24%, Sr d 18% and Cl s 12%. It is allowed, with f = 4.521 along z.

#### The spectrum

These are rows of VASP's imaginary part, every 0.1 eV and then every 0.5, on the 3×2×2 mesh, from just under the gap, before any shift.

```
  frequency dependent IMAGINARY DIELECTRIC FUNCTION (independent particle, no local field effects) density-density
     E(ev)      X         Y         Z
    0.200000    0.000000    0.000000    0.000000
    0.300000    0.000000    0.000000    0.000000
    0.400000    0.000000    0.000000    0.000000
    0.500000    0.000000    0.000000    0.000000
    0.600000    0.000002    0.000002    0.000007
    0.700000    0.001143    0.000885    0.003937
    0.800000    0.089732    0.070271    0.305479
    0.900000    1.057735    0.875080    3.377827
    1.000000    2.664500    2.433562    6.526375
    1.100000    3.526330    2.013133    4.840245
    1.200000    4.426590    1.231136    4.292958
    1.300000    4.438875    2.672905    4.383877
    1.400000    6.391890    4.163300    5.228782
    1.500000    9.367697    4.747486    7.220843
    1.600000   12.379245    6.929774    9.311120
    1.700000   14.201752    8.580445    9.305057
    1.800000   18.637970   11.203448   11.046436
    1.900000   15.392537   12.430353   12.465231
    2.000000    9.915916   11.862600   11.935316
    2.100000    8.977360   11.154527   11.414646
    2.200000    9.545749   11.382951   10.722944
    2.300000    9.935285   11.958935   10.186839
    2.400000    9.252817   10.047869    8.555616
    2.500000    8.282992    8.442490    7.922683
    2.600000    8.686302    7.855082    8.305421
    2.700000    8.671986    7.460391    8.743479
    2.800000    7.687625    6.753178    7.788386
    2.900000    7.305340    7.140939    7.653324
    3.000000    7.979679    7.754051    8.521693
    3.100000    8.095137    7.944438    8.950691
    3.200000    8.180796    7.762479    8.552005
    3.300000    7.849797    7.508458    7.942478
    3.400000    6.679484    7.131836    7.520034
    3.500000    5.581129    6.650060    7.134781
    3.600000    5.359431    6.243412    6.376531
    3.700000    5.432867    5.984896    6.179894
    3.800000    5.134880    5.970526    5.675274
    3.900000    4.980916    5.712098    5.285584
    4.000000    4.676271    5.625818    5.131233
    4.100000    4.530914    5.727860    4.776348
    4.200000    4.571271    5.536312    4.668723
    4.300000    4.276798    4.966831    4.438280
    4.400000    4.135117    4.427674    4.241817
    4.500000    3.938529    4.203189    4.020285
    4.600000    3.957742    3.996417    3.685335
    4.700000    4.055916    3.964148    3.509129
    4.800000    3.844707    4.027371    3.478407
    4.900000    3.764489    4.144325    3.385990
    5.000000    3.908709    4.012992    3.404636
    5.100000    3.891979    3.919101    3.509063
    5.200000    3.669032    3.712745    3.420191
    5.300000    3.597815    3.637581    3.410632
    5.400000    3.593798    3.663733    3.190365
    5.500000    3.615973    3.506317    3.161714
    5.600000    3.244553    3.154513    3.008250
    5.700000    3.165613    2.894393    2.788985
    5.800000    3.638250    2.671824    2.711764
    5.900000    3.966514    2.533901    2.686868
    6.000000    3.723406    2.430457    2.629285
    6.100000    3.301085    2.313944    2.500790
    6.200000    2.890471    2.360206    2.483174
    6.300000    2.515717    2.535114    2.620123
    6.400000    2.344874    2.545058    2.638992
    6.500000    2.288041    2.521671    2.670762
    6.600000    2.206658    2.557338    2.550876
    6.700000    2.165757    2.511816    2.418121
    6.800000    2.209618    2.397263    2.388149
    6.900000    2.044847    2.507344    2.377775
    7.000000    2.006383    2.644977    2.450978
    7.100000    1.899686    2.648947    2.447729
    7.200000    1.754576    2.616538    2.396619
    7.300000    1.845881    2.470291    2.419887
    7.400000    1.962139    2.516017    2.543900
    7.500000    2.036272    2.625891    2.743362
    7.600000    2.128924    2.565403    2.626852
    7.700000    2.080479    2.531502    2.482239
    7.800000    2.144247    2.521980    2.547210
    7.900000    2.225363    2.539819    2.538984
    8.000000    2.137521    2.392292    2.351628
    8.100000    2.056574    2.297479    2.211993
    8.200000    2.037413    2.251553    2.204779
    8.300000    1.957558    2.137432    2.149545
    8.400000    1.923107    2.000937    2.096551
    8.500000    1.842761    1.975700    2.074133
    8.600000    1.902561    2.022455    2.070995
    8.700000    2.058768    2.058201    2.155856
    8.800000    2.080849    1.982272    2.059698
    8.900000    2.102712    1.864690    1.990926
    9.000000    1.977811    1.779460    1.884086
    9.100000    1.914000    1.782387    1.761766
    9.200000    1.815127    1.759671    1.718729
    9.300000    1.777086    1.750712    1.699229
    9.400000    1.760386    1.704620    1.589905
    9.500000    1.677501    1.654402    1.579572
    9.600000    1.731864    1.667061    1.625863
    9.700000    1.815484    1.662762    1.615795
    9.800000    1.805172    1.633453    1.557077
    9.900000    1.774727    1.615108    1.492646
   10.000000    1.751548    1.547837    1.475906
   10.100000    1.812843    1.647158    1.524924
   10.200000    1.841486    1.677898    1.585201
   10.300000    1.819280    1.636936    1.540428
   10.400000    1.811050    1.665982    1.489752
   10.500000    1.786476    1.626088    1.493875
   11.000000    2.054448    1.332883    1.241590
   11.500000    1.561317    1.064870    0.989313
   12.000000    1.061437    0.810973    0.801764
   12.500000    0.806859    0.695140    0.721875
   13.000000    0.684803    0.806010    0.837584
   13.500000    0.598702    0.698187    0.764706
   14.000000    0.600310    0.699867    0.695237
   14.500000    0.540880    0.599411    0.641878
   15.000000    0.490955    0.656741    0.609861
   15.500000    0.529239    0.571550    0.592758
   16.000000    0.466694    0.455506    0.474669
   16.500000    0.364190    0.421805    0.391119
   17.000000    0.319043    0.348264    0.390934
   17.500000    0.262360    0.317973    0.335016
   18.000000    0.227308    0.285395    0.292347
   18.500000    0.256662    0.272817    0.284686
```

Every transition under 30 eV was moved up by the 0.138 eV that brings the gap to HSE06's, with its dipole kept, and ε₁ was found again. That takes the mean static permittivity from 10.31 to 9.81, with principal values from 8.81 to 11.47.

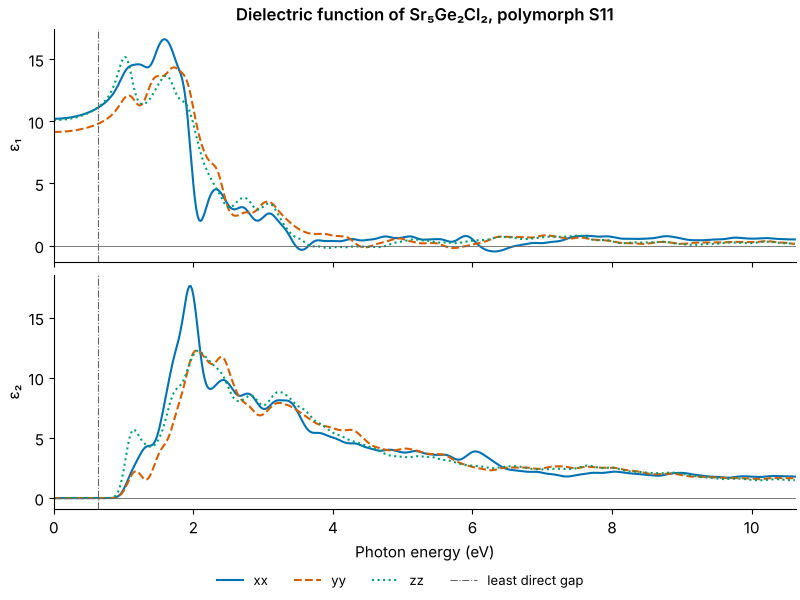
The real (top) and imaginary (bottom) diagonal parts of the dielectric tensor from independent transitions in r²SCAN+rVV10, moved up by 0.14 eV to HSE06's gap, smoothed by 0.05 eV.

The table gives the tensor that results, in the axes above, each value as a mean over 0.02 eV. The complex index is n + ik = √ε, the absorption coefficient is α = 4πk/λ, and the reflectance face on is |(√ε − 1)/(√ε + 1)|². In the table n, k and α are those of the mean of the tensor's diagonal, and R is the mean over its three principal polarisations.

| Energy (eV) | ε₁ xx | ε₁ yy | ε₁ zz | ε₁ xy | ε₁ xz | ε₁ yz | ε₂ xx | ε₂ yy | ε₂ zz | ε₂ xy | ε₂ xz | ε₂ yz | n | k | α (1/µm) | R (%) |
| --- | --- | --- | --- | --- | --- | --- | --- | --- | --- | --- | --- | --- | --- | --- | --- | --- |
| 0.0 | 10.20 | 9.14 | 10.09 | -0.54 | 1.02 | -0.65 | 0.00 | 0.00 | 0.00 | 0.00 | 0.00 | 0.00 | 3.132 | 0.000 | 0.00 | 26.5 |
| 0.1 | 10.22 | 9.15 | 10.11 | -0.54 | 1.03 | -0.65 | 0.00 | 0.00 | 0.00 | 0.00 | 0.00 | 0.00 | 3.135 | 0.000 | 0.00 | 26.5 |
| 0.2 | 10.28 | 9.20 | 10.17 | -0.56 | 1.05 | -0.67 | 0.00 | 0.00 | 0.00 | 0.00 | 0.00 | 0.00 | 3.143 | 0.000 | 0.00 | 26.6 |
| 0.3 | 10.37 | 9.27 | 10.28 | -0.58 | 1.09 | -0.69 | 0.00 | 0.00 | 0.00 | 0.00 | 0.00 | 0.00 | 3.158 | 0.000 | 0.00 | 26.8 |
| 0.4 | 10.52 | 9.37 | 10.44 | -0.61 | 1.15 | -0.73 | 0.00 | 0.00 | 0.00 | 0.00 | 0.00 | 0.00 | 3.180 | 0.000 | 0.00 | 27.1 |
| 0.5 | 10.71 | 9.52 | 10.67 | -0.66 | 1.24 | -0.79 | 0.00 | 0.00 | 0.00 | 0.00 | 0.00 | 0.00 | 3.209 | 0.000 | 0.00 | 27.4 |
| 0.6 | 10.98 | 9.71 | 10.98 | -0.74 | 1.37 | -0.88 | 0.00 | 0.00 | 0.00 | 0.00 | 0.00 | 0.00 | 3.249 | 0.000 | 0.00 | 27.8 |
| 0.7 | 11.33 | 9.97 | 11.42 | -0.84 | 1.57 | -1.01 | 0.00 | 0.00 | 0.00 | 0.00 | 0.00 | 0.00 | 3.302 | 0.000 | 0.00 | 28.4 |
| 0.8 | 11.83 | 10.33 | 12.09 | -1.02 | 1.89 | -1.23 | 0.00 | 0.00 | 0.00 | 0.00 | 0.00 | 0.00 | 3.378 | 0.000 | 0.00 | 29.2 |
| 0.9 | 12.61 | 10.90 | 13.36 | -1.37 | 2.54 | -1.74 | 0.03 | 0.02 | 0.10 | -0.03 | 0.06 | -0.05 | 3.506 | 0.007 | 0.07 | 30.4 |
| 1.0 | 13.89 | 11.86 | 15.59 | -2.07 | 3.79 | -2.72 | 0.59 | 0.47 | 1.97 | -0.52 | 1.07 | -0.95 | 3.715 | 0.136 | 1.38 | 32.3 |
| 1.1 | 14.54 | 12.21 | 14.14 | -1.95 | 3.22 | -1.95 | 2.11 | 1.86 | 5.99 | -1.96 | 3.50 | -3.21 | 3.719 | 0.446 | 4.98 | 33.5 |
| 1.2 | 14.62 | 11.20 | 11.39 | -0.55 | 1.53 | 0.55 | 3.17 | 2.44 | 5.33 | -2.46 | 3.99 | -3.27 | 3.558 | 0.512 | 6.23 | 33.2 |
| 1.3 | 14.41 | 11.51 | 11.36 | -0.01 | 0.24 | 1.41 | 4.36 | 1.33 | 4.52 | -1.70 | 4.21 | -1.57 | 3.558 | 0.479 | 6.31 | 33.1 |
| 1.4 | 14.36 | 13.33 | 11.93 | -0.24 | -0.84 | 0.94 | 4.21 | 1.96 | 4.11 | -1.58 | 3.02 | -0.34 | 3.664 | 0.468 | 6.64 | 33.9 |
| 1.5 | 16.22 | 13.70 | 12.98 | -0.37 | -0.01 | -0.51 | 5.30 | 3.78 | 4.77 | -2.05 | 2.82 | -0.26 | 3.829 | 0.603 | 9.16 | 35.6 |
| 1.6 | 16.76 | 13.61 | 13.89 | 0.37 | -0.75 | -0.72 | 8.26 | 4.46 | 6.34 | -2.90 | 4.15 | -1.78 | 3.925 | 0.809 | 13.13 | 37.5 |
| 1.7 | 15.77 | 14.53 | 13.03 | 2.16 | -3.00 | 0.64 | 11.38 | 5.92 | 8.82 | -2.69 | 3.76 | -2.47 | 3.957 | 1.100 | 18.96 | 39.8 |
| 1.8 | 14.03 | 14.03 | 11.62 | 2.45 | -3.54 | 1.68 | 13.11 | 8.00 | 9.16 | -0.69 | 1.61 | -1.67 | 3.864 | 1.306 | 23.82 | 40.0 |
| 1.9 | 12.12 | 13.68 | 11.58 | 1.61 | -2.76 | 1.94 | 17.26 | 10.09 | 10.31 | -0.79 | 0.91 | -1.32 | 3.882 | 1.617 | 31.13 | 41.7 |
| 2.0 | 4.21 | 11.03 | 9.89 | 2.41 | -2.96 | 2.96 | 17.68 | 12.44 | 12.11 | -0.27 | 0.65 | -0.13 | 3.519 | 2.000 | 40.55 | 43.8 |
| 2.1 | 1.33 | 8.34 | 7.38 | 1.57 | -2.73 | 2.02 | 11.69 | 12.12 | 12.28 | 0.83 | -0.30 | 1.76 | 3.081 | 1.952 | 41.55 | 41.5 |
| 2.2 | 3.51 | 6.90 | 5.95 | 0.81 | -2.24 | 0.20 | 8.87 | 11.42 | 11.59 | 0.20 | -0.51 | 1.98 | 2.949 | 1.801 | 40.16 | 37.7 |
| 2.3 | 4.67 | 6.59 | 4.86 | 1.50 | -2.14 | -0.67 | 9.23 | 10.94 | 10.94 | 0.14 | -0.92 | 0.95 | 2.920 | 1.776 | 41.39 | 37.4 |
| 2.4 | 4.29 | 5.18 | 3.89 | 1.29 | -1.53 | -0.60 | 9.90 | 12.10 | 10.55 | 1.07 | -1.53 | 0.33 | 2.845 | 1.907 | 46.39 | 38.3 |
| 2.5 | 3.18 | 2.74 | 2.87 | 0.29 | -0.62 | -0.55 | 9.65 | 10.79 | 9.19 | 1.12 | -1.39 | 0.28 | 2.572 | 1.920 | 48.65 | 37.2 |
| 2.6 | 2.80 | 2.31 | 3.39 | 0.06 | -0.30 | -1.02 | 8.63 | 9.01 | 8.02 | 0.47 | -0.93 | -0.16 | 2.433 | 1.757 | 46.31 | 34.6 |
| 2.7 | 3.25 | 2.64 | 3.90 | 0.17 | -0.26 | -0.67 | 8.48 | 7.98 | 8.06 | 0.36 | -0.69 | -0.86 | 2.456 | 1.664 | 45.53 | 33.2 |
| 2.8 | 2.62 | 2.65 | 3.72 | 0.10 | -0.07 | -0.15 | 8.80 | 7.74 | 8.64 | 0.13 | -0.68 | -1.05 | 2.440 | 1.720 | 48.81 | 33.9 |
| 2.9 | 1.87 | 2.73 | 2.73 | 0.28 | 0.30 | 0.28 | 8.06 | 6.88 | 8.25 | 0.08 | -0.19 | -0.71 | 2.297 | 1.683 | 49.46 | 32.9 |
| 3.0 | 2.26 | 3.50 | 3.14 | 0.24 | -0.07 | -0.07 | 7.26 | 6.90 | 7.53 | -0.02 | 0.45 | -0.47 | 2.321 | 1.557 | 47.35 | 31.0 |
| 3.1 | 2.75 | 3.59 | 3.53 | 0.51 | -0.73 | -0.27 | 7.70 | 7.50 | 8.17 | -0.23 | 0.46 | -0.90 | 2.423 | 1.607 | 50.50 | 32.3 |
| 3.2 | 2.06 | 2.95 | 2.67 | 0.95 | -1.01 | 0.06 | 8.20 | 7.98 | 8.95 | 0.06 | 0.06 | -1.50 | 2.379 | 1.761 | 57.11 | 34.5 |
| 3.3 | 1.50 | 2.30 | 1.65 | 0.88 | -1.13 | 1.03 | 8.09 | 7.83 | 8.69 | 0.61 | -0.28 | -1.56 | 2.261 | 1.814 | 60.69 | 35.2 |
| 3.4 | 0.56 | 1.77 | 0.88 | 0.37 | -0.82 | 1.43 | 8.09 | 7.62 | 8.24 | 0.73 | -0.72 | -0.68 | 2.136 | 1.868 | 64.39 | 36.4 |
| 3.5 | -0.32 | 1.36 | 0.64 | 0.31 | -0.47 | 0.92 | 7.12 | 7.25 | 7.56 | 0.54 | -0.53 | -0.44 | 1.987 | 1.841 | 65.30 | 35.9 |
| 3.6 | -0.35 | 1.07 | 0.25 | 0.22 | -0.70 | 1.22 | 5.93 | 6.84 | 7.39 | 0.52 | -0.33 | -0.76 | 1.878 | 1.790 | 65.30 | 35.0 |
| 3.7 | 0.28 | 0.93 | -0.13 | 0.30 | -0.92 | 1.50 | 5.36 | 6.41 | 6.61 | 0.52 | -0.76 | -0.23 | 1.803 | 1.700 | 63.75 | 33.9 |
| 3.8 | 0.47 | 0.94 | -0.01 | 0.13 | -0.51 | 1.36 | 5.47 | 6.09 | 6.24 | 0.69 | -1.17 | 0.00 | 1.792 | 1.656 | 63.80 | 32.7 |
| 3.9 | 0.33 | 0.96 | -0.22 | -0.12 | -0.02 | 1.27 | 5.23 | 5.98 | 5.86 | 0.54 | -1.09 | 0.14 | 1.740 | 1.635 | 64.61 | 32.1 |
| 4.0 | 0.40 | 0.78 | -0.16 | -0.07 | 0.25 | 1.38 | 5.05 | 5.82 | 5.41 | 0.29 | -0.76 | 0.19 | 1.699 | 1.596 | 64.70 | 31.5 |
| 4.1 | 0.31 | 0.77 | -0.08 | 0.11 | 0.14 | 1.45 | 4.80 | 5.63 | 5.22 | 0.32 | -0.46 | 0.56 | 1.668 | 1.564 | 65.00 | 31.4 |
| 4.2 | 0.48 | 0.72 | -0.17 | 0.06 | 0.03 | 1.35 | 4.53 | 5.64 | 4.90 | 0.46 | -0.49 | 0.85 | 1.640 | 1.532 | 65.20 | 30.8 |
| 4.3 | 0.56 | 0.29 | -0.03 | -0.08 | 0.18 | 1.05 | 4.58 | 5.70 | 4.70 | 0.45 | -0.46 | 1.33 | 1.624 | 1.538 | 67.03 | 30.5 |
| 4.4 | 0.37 | -0.13 | -0.11 | -0.18 | 0.05 | 0.43 | 4.40 | 5.17 | 4.52 | 0.32 | -0.21 | 1.32 | 1.539 | 1.525 | 68.01 | 30.0 |
| 4.5 | 0.48 | -0.16 | -0.08 | -0.11 | -0.09 | 0.13 | 4.17 | 4.62 | 4.31 | 0.19 | -0.40 | 1.04 | 1.491 | 1.464 | 66.75 | 28.5 |
| 4.6 | 0.50 | 0.11 | -0.11 | -0.02 | 0.08 | 0.13 | 4.02 | 4.25 | 4.12 | 0.14 | -0.42 | 0.76 | 1.466 | 1.408 | 65.65 | 27.2 |
| 4.7 | 0.72 | 0.22 | -0.13 | 0.19 | 0.03 | 0.18 | 3.90 | 4.11 | 3.82 | 0.21 | -0.31 | 0.68 | 1.453 | 1.357 | 64.62 | 26.2 |
| 4.8 | 0.73 | 0.41 | 0.07 | 0.10 | -0.01 | 0.32 | 4.07 | 3.96 | 3.53 | 0.55 | -0.45 | 0.65 | 1.462 | 1.318 | 64.10 | 25.2 |
| 4.9 | 0.57 | 0.57 | 0.26 | -0.26 | 0.19 | 0.39 | 3.93 | 3.95 | 3.48 | 0.49 | -0.46 | 0.88 | 1.464 | 1.295 | 64.29 | 24.3 |
| 5.0 | 0.64 | 0.57 | 0.33 | -0.28 | 0.28 | 0.16 | 3.77 | 4.14 | 3.43 | 0.23 | -0.35 | 1.18 | 1.471 | 1.285 | 65.11 | 23.8 |
| 5.1 | 0.79 | 0.34 | 0.49 | -0.20 | 0.34 | -0.29 | 3.82 | 4.08 | 3.35 | 0.24 | -0.16 | 1.12 | 1.471 | 1.275 | 65.91 | 23.3 |
| 5.2 | 0.59 | 0.24 | 0.50 | -0.36 | 0.16 | -0.47 | 3.97 | 3.97 | 3.53 | 0.18 | 0.01 | 0.83 | 1.464 | 1.305 | 68.75 | 24.4 |
| 5.3 | 0.46 | 0.16 | 0.40 | -0.30 | 0.04 | -0.47 | 3.71 | 3.76 | 3.41 | -0.17 | -0.04 | 0.64 | 1.411 | 1.285 | 69.03 | 24.2 |
| 5.4 | 0.50 | 0.22 | 0.37 | 0.10 | -0.05 | -0.45 | 3.64 | 3.65 | 3.45 | -0.19 | 0.00 | 0.51 | 1.408 | 1.272 | 69.61 | 23.9 |
| 5.5 | 0.53 | 0.19 | 0.21 | 0.20 | -0.20 | -0.38 | 3.56 | 3.67 | 3.29 | 0.06 | -0.09 | 0.50 | 1.384 | 1.267 | 70.64 | 24.0 |
| 5.6 | 0.47 | -0.05 | 0.29 | 0.20 | -0.24 | -0.54 | 3.65 | 3.62 | 3.15 | 0.16 | -0.27 | 0.50 | 1.363 | 1.274 | 72.30 | 24.4 |
| 5.7 | 0.24 | -0.23 | 0.20 | 0.20 | -0.15 | -0.60 | 3.42 | 3.29 | 3.10 | 0.30 | -0.39 | 0.28 | 1.292 | 1.264 | 73.04 | 24.8 |
| 5.8 | 0.52 | -0.16 | 0.19 | 0.10 | -0.10 | -0.51 | 3.11 | 2.96 | 2.86 | 0.41 | -0.46 | 0.15 | 1.259 | 1.183 | 69.53 | 22.9 |
| 5.9 | 0.85 | -0.05 | 0.32 | -0.04 | 0.00 | -0.46 | 3.44 | 2.76 | 2.73 | 0.46 | -0.48 | 0.12 | 1.299 | 1.145 | 68.49 | 21.6 |
| 6.0 | 0.55 | 0.08 | 0.40 | -0.12 | 0.01 | -0.44 | 3.90 | 2.59 | 2.70 | 0.43 | -0.58 | 0.02 | 1.309 | 1.170 | 71.17 | 22.0 |
| 6.1 | -0.06 | 0.21 | 0.44 | -0.22 | 0.23 | -0.31 | 3.84 | 2.47 | 2.65 | 0.45 | -0.67 | 0.00 | 1.263 | 1.183 | 73.12 | 22.0 |
| 6.2 | -0.38 | 0.35 | 0.45 | -0.32 | 0.46 | -0.32 | 3.46 | 2.35 | 2.56 | 0.39 | -0.58 | 0.07 | 1.211 | 1.152 | 72.40 | 21.7 |
| 6.3 | -0.49 | 0.61 | 0.61 | -0.39 | 0.55 | -0.39 | 3.04 | 2.29 | 2.45 | 0.31 | -0.34 | 0.04 | 1.193 | 1.087 | 69.41 | 20.9 |
| 6.4 | -0.44 | 0.75 | 0.73 | -0.44 | 0.47 | -0.46 | 2.65 | 2.49 | 2.58 | 0.22 | -0.25 | -0.05 | 1.214 | 1.060 | 68.76 | 20.7 |
| 6.5 | -0.21 | 0.69 | 0.68 | -0.43 | 0.52 | -0.47 | 2.38 | 2.55 | 2.63 | 0.10 | -0.24 | -0.26 | 1.211 | 1.040 | 68.54 | 20.2 |
| 6.6 | -0.03 | 0.69 | 0.63 | -0.38 | 0.57 | -0.22 | 2.32 | 2.54 | 2.68 | 0.06 | -0.11 | -0.51 | 1.220 | 1.029 | 68.82 | 19.4 |
| 6.7 | 0.05 | 0.69 | 0.51 | -0.42 | 0.54 | 0.09 | 2.25 | 2.55 | 2.60 | 0.06 | -0.02 | -0.36 | 1.208 | 1.020 | 69.30 | 19.1 |
| 6.8 | 0.16 | 0.64 | 0.53 | -0.46 | 0.54 | 0.10 | 2.17 | 2.54 | 2.46 | -0.08 | 0.08 | -0.23 | 1.199 | 0.997 | 68.69 | 18.9 |
| 6.9 | 0.23 | 0.66 | 0.61 | -0.36 | 0.49 | 0.18 | 2.21 | 2.43 | 2.40 | -0.20 | 0.19 | -0.21 | 1.204 | 0.974 | 68.10 | 18.2 |
| 7.0 | 0.17 | 0.83 | 0.66 | -0.25 | 0.41 | 0.31 | 2.11 | 2.44 | 2.38 | -0.20 | 0.28 | -0.11 | 1.211 | 0.955 | 67.75 | 17.8 |
| 7.1 | 0.29 | 0.82 | 0.73 | -0.23 | 0.30 | 0.37 | 2.00 | 2.61 | 2.41 | -0.17 | 0.35 | 0.13 | 1.231 | 0.950 | 68.35 | 17.4 |
| 7.2 | 0.32 | 0.72 | 0.71 | -0.23 | 0.13 | 0.20 | 1.95 | 2.64 | 2.45 | -0.24 | 0.35 | 0.36 | 1.225 | 0.959 | 69.96 | 17.1 |
| 7.3 | 0.43 | 0.62 | 0.70 | -0.11 | 0.06 | -0.01 | 1.80 | 2.65 | 2.42 | -0.29 | 0.24 | 0.39 | 1.214 | 0.943 | 69.76 | 16.2 |
| 7.4 | 0.67 | 0.54 | 0.75 | -0.02 | 0.08 | -0.20 | 1.80 | 2.53 | 2.41 | -0.22 | 0.20 | 0.38 | 1.223 | 0.919 | 68.92 | 15.3 |
| 7.5 | 0.76 | 0.65 | 0.82 | -0.03 | 0.08 | -0.39 | 1.94 | 2.48 | 2.47 | -0.16 | 0.19 | 0.17 | 1.256 | 0.913 | 69.41 | 15.3 |
| 7.6 | 0.79 | 0.64 | 0.78 | -0.03 | 0.09 | -0.31 | 2.00 | 2.61 | 2.69 | -0.17 | 0.24 | -0.08 | 1.280 | 0.950 | 73.21 | 16.2 |
| 7.7 | 0.78 | 0.49 | 0.48 | 0.00 | -0.01 | -0.15 | 2.11 | 2.60 | 2.71 | -0.18 | 0.29 | -0.15 | 1.250 | 0.990 | 77.23 | 17.2 |
| 7.8 | 0.70 | 0.46 | 0.41 | 0.05 | -0.12 | -0.01 | 2.10 | 2.52 | 2.50 | -0.17 | 0.21 | -0.11 | 1.216 | 0.976 | 77.18 | 17.0 |
| 7.9 | 0.76 | 0.42 | 0.49 | 0.06 | -0.10 | 0.01 | 2.10 | 2.52 | 2.50 | -0.12 | 0.13 | 0.01 | 1.223 | 0.970 | 77.63 | 16.8 |
| 8.0 | 0.71 | 0.37 | 0.35 | 0.08 | -0.10 | -0.05 | 2.21 | 2.53 | 2.58 | -0.14 | 0.13 | 0.03 | 1.217 | 1.002 | 81.26 | 17.8 |
| 8.1 | 0.57 | 0.20 | 0.18 | 0.14 | -0.12 | -0.09 | 2.19 | 2.46 | 2.43 | -0.09 | 0.10 | 0.03 | 1.162 | 1.015 | 83.34 | 18.6 |
| 8.2 | 0.55 | 0.21 | 0.20 | 0.12 | -0.16 | -0.11 | 2.08 | 2.31 | 2.25 | -0.01 | 0.09 | -0.05 | 1.131 | 0.980 | 81.43 | 17.9 |
| 8.3 | 0.55 | 0.18 | 0.27 | 0.10 | -0.17 | -0.04 | 2.05 | 2.28 | 2.21 | -0.01 | -0.01 | -0.06 | 1.126 | 0.967 | 81.34 | 17.5 |
| 8.4 | 0.53 | 0.14 | 0.24 | 0.10 | -0.11 | -0.02 | 1.98 | 2.18 | 2.18 | 0.03 | -0.04 | -0.05 | 1.105 | 0.958 | 81.53 | 17.4 |
| 8.5 | 0.57 | 0.14 | 0.25 | 0.05 | -0.09 | -0.02 | 1.94 | 2.05 | 2.11 | 0.05 | -0.04 | -0.03 | 1.090 | 0.931 | 80.22 | 16.8 |
| 8.6 | 0.59 | 0.25 | 0.27 | 0.03 | -0.07 | -0.03 | 1.87 | 1.97 | 2.08 | 0.01 | -0.05 | -0.03 | 1.090 | 0.907 | 79.02 | 16.1 |
| 8.7 | 0.72 | 0.31 | 0.31 | 0.07 | -0.07 | -0.06 | 1.85 | 2.00 | 2.05 | 0.01 | -0.03 | -0.04 | 1.109 | 0.886 | 78.16 | 15.4 |
| 8.8 | 0.78 | 0.28 | 0.30 | 0.07 | -0.10 | -0.03 | 2.01 | 2.05 | 2.13 | 0.03 | -0.05 | -0.14 | 1.133 | 0.911 | 81.23 | 16.0 |
| 8.9 | 0.68 | 0.19 | 0.15 | 0.11 | -0.10 | 0.05 | 2.08 | 2.02 | 2.11 | 0.06 | -0.11 | -0.13 | 1.104 | 0.938 | 84.64 | 17.0 |
| 9.0 | 0.57 | 0.14 | 0.12 | 0.06 | -0.04 | 0.10 | 2.12 | 1.92 | 2.01 | 0.14 | -0.16 | -0.12 | 1.075 | 0.938 | 85.55 | 17.2 |
| 9.1 | 0.44 | 0.18 | 0.05 | -0.01 | 0.04 | 0.17 | 2.03 | 1.80 | 1.94 | 0.12 | -0.11 | -0.07 | 1.039 | 0.925 | 85.30 | 17.2 |
| 9.2 | 0.44 | 0.24 | 0.05 | -0.02 | 0.00 | 0.18 | 1.93 | 1.78 | 1.80 | 0.10 | -0.08 | 0.03 | 1.024 | 0.897 | 83.61 | 16.6 |
| 9.3 | 0.42 | 0.25 | 0.12 | -0.06 | 0.01 | 0.10 | 1.85 | 1.77 | 1.72 | 0.11 | -0.11 | 0.06 | 1.016 | 0.877 | 82.65 | 16.0 |
| 9.4 | 0.47 | 0.26 | 0.14 | -0.10 | 0.05 | 0.09 | 1.78 | 1.74 | 1.72 | 0.05 | -0.10 | 0.02 | 1.016 | 0.860 | 81.91 | 15.5 |
| 9.5 | 0.50 | 0.25 | 0.13 | -0.08 | 0.08 | 0.14 | 1.77 | 1.73 | 1.63 | -0.01 | -0.08 | 0.01 | 1.007 | 0.850 | 81.81 | 15.4 |
| 9.6 | 0.51 | 0.26 | 0.22 | -0.01 | 0.07 | 0.18 | 1.71 | 1.67 | 1.57 | -0.04 | -0.03 | 0.06 | 1.003 | 0.823 | 80.11 | 14.8 |
| 9.7 | 0.63 | 0.30 | 0.27 | 0.04 | 0.04 | 0.18 | 1.69 | 1.66 | 1.61 | 0.04 | -0.03 | 0.12 | 1.023 | 0.806 | 79.28 | 14.1 |
| 9.8 | 0.65 | 0.30 | 0.24 | -0.03 | 0.03 | 0.14 | 1.80 | 1.67 | 1.63 | 0.08 | -0.04 | 0.19 | 1.034 | 0.822 | 81.65 | 14.4 |
| 9.9 | 0.58 | 0.28 | 0.19 | -0.06 | 0.06 | 0.07 | 1.82 | 1.64 | 1.59 | 0.03 | -0.07 | 0.19 | 1.018 | 0.825 | 82.82 | 14.6 |
| 10.0 | 0.55 | 0.28 | 0.20 | -0.04 | 0.09 | 0.06 | 1.79 | 1.64 | 1.51 | 0.00 | -0.03 | 0.14 | 1.006 | 0.818 | 82.86 | 14.5 |
| 10.1 | 0.57 | 0.29 | 0.27 | 0.00 | 0.08 | 0.11 | 1.75 | 1.56 | 1.47 | -0.01 | 0.02 | 0.15 | 1.003 | 0.793 | 81.17 | 13.9 |
| 10.2 | 0.62 | 0.38 | 0.32 | 0.03 | 0.03 | 0.12 | 1.79 | 1.60 | 1.51 | 0.02 | 0.06 | 0.23 | 1.033 | 0.791 | 81.76 | 13.5 |
| 10.3 | 0.57 | 0.31 | 0.30 | 0.01 | -0.03 | 0.04 | 1.85 | 1.69 | 1.57 | 0.07 | 0.03 | 0.29 | 1.034 | 0.822 | 85.76 | 14.2 |
| 10.4 | 0.53 | 0.25 | 0.20 | -0.03 | -0.02 | -0.04 | 1.82 | 1.64 | 1.57 | 0.08 | 0.00 | 0.26 | 1.009 | 0.832 | 87.75 | 14.8 |
| 10.5 | 0.51 | 0.23 | 0.18 | -0.06 | -0.04 | -0.04 | 1.82 | 1.65 | 1.50 | 0.03 | 0.00 | 0.23 | 0.999 | 0.830 | 88.32 | 14.9 |
| 10.6 | 0.49 | 0.13 | 0.17 | -0.02 | -0.06 | -0.07 | 1.79 | 1.65 | 1.49 | -0.02 | -0.03 | 0.25 | 0.982 | 0.837 | 89.93 | 15.3 |
| 11.0 | 0.41 | 0.09 | 0.17 | -0.04 | 0.00 | -0.14 | 2.08 | 1.33 | 1.24 | 0.05 | -0.17 | 0.17 | 0.946 | 0.820 | 91.37 | 15.5 |
| 11.5 | -0.17 | 0.10 | 0.18 | -0.11 | 0.13 | -0.14 | 1.73 | 1.11 | 1.12 | 0.02 | -0.09 | 0.05 | 0.824 | 0.802 | 93.45 | 16.8 |
| 12.0 | -0.19 | 0.20 | 0.28 | -0.07 | 0.11 | -0.13 | 1.14 | 0.83 | 0.84 | 0.03 | 0.02 | 0.00 | 0.719 | 0.649 | 78.89 | 15.1 |
| 12.5 | 0.00 | 0.37 | 0.49 | -0.10 | 0.13 | -0.14 | 0.88 | 0.70 | 0.69 | 0.00 | 0.00 | 0.00 | 0.739 | 0.510 | 64.67 | 11.0 |
| 13.0 | 0.19 | 0.55 | 0.65 | -0.07 | 0.11 | -0.12 | 0.71 | 0.77 | 0.83 | -0.05 | 0.06 | 0.00 | 0.825 | 0.466 | 61.45 | 8.1 |
| 13.5 | 0.29 | 0.52 | 0.55 | -0.05 | 0.03 | -0.07 | 0.61 | 0.71 | 0.76 | -0.05 | 0.08 | -0.09 | 0.800 | 0.433 | 59.25 | 7.1 |
| 14.0 | 0.43 | 0.51 | 0.54 | 0.01 | 0.03 | -0.06 | 0.65 | 0.77 | 0.77 | -0.08 | 0.10 | -0.09 | 0.828 | 0.440 | 62.40 | 6.4 |
| 14.5 | 0.54 | 0.61 | 0.62 | 0.00 | 0.00 | -0.02 | 0.51 | 0.59 | 0.65 | -0.04 | 0.07 | -0.04 | 0.843 | 0.347 | 50.97 | 4.2 |
| 15.0 | 0.56 | 0.67 | 0.66 | 0.05 | -0.05 | 0.00 | 0.52 | 0.65 | 0.60 | -0.03 | 0.05 | 0.02 | 0.865 | 0.342 | 52.05 | 3.8 |
| 15.5 | 0.67 | 0.64 | 0.68 | 0.00 | -0.04 | -0.04 | 0.51 | 0.59 | 0.61 | 0.01 | -0.04 | -0.01 | 0.876 | 0.324 | 50.94 | 3.4 |
| 16.0 | 0.64 | 0.69 | 0.70 | -0.01 | 0.05 | -0.04 | 0.48 | 0.44 | 0.49 | 0.03 | -0.05 | -0.01 | 0.867 | 0.271 | 43.90 | 2.6 |
| 16.5 | 0.71 | 0.79 | 0.79 | -0.06 | 0.06 | -0.04 | 0.34 | 0.40 | 0.42 | -0.01 | 0.00 | 0.00 | 0.900 | 0.213 | 35.60 | 1.6 |
| 17.0 | 0.81 | 0.85 | 0.89 | -0.05 | 0.03 | -0.04 | 0.30 | 0.35 | 0.40 | -0.03 | 0.02 | -0.04 | 0.941 | 0.185 | 31.96 | 1.0 |
| 17.5 | 0.89 | 0.95 | 0.97 | -0.02 | 0.01 | -0.05 | 0.28 | 0.32 | 0.35 | -0.03 | 0.04 | -0.06 | 0.982 | 0.162 | 28.75 | 0.7 |
| 18.0 | 1.00 | 1.05 | 1.06 | 0.00 | 0.00 | -0.02 | 0.25 | 0.29 | 0.34 | -0.03 | 0.03 | -0.05 | 1.027 | 0.143 | 26.02 | 0.5 |
| 18.5 | 1.19 | 1.21 | 1.22 | 0.01 | -0.02 | -0.03 | 0.24 | 0.25 | 0.27 | -0.03 | 0.04 | -0.03 | 1.103 | 0.114 | 21.37 | 0.5 |

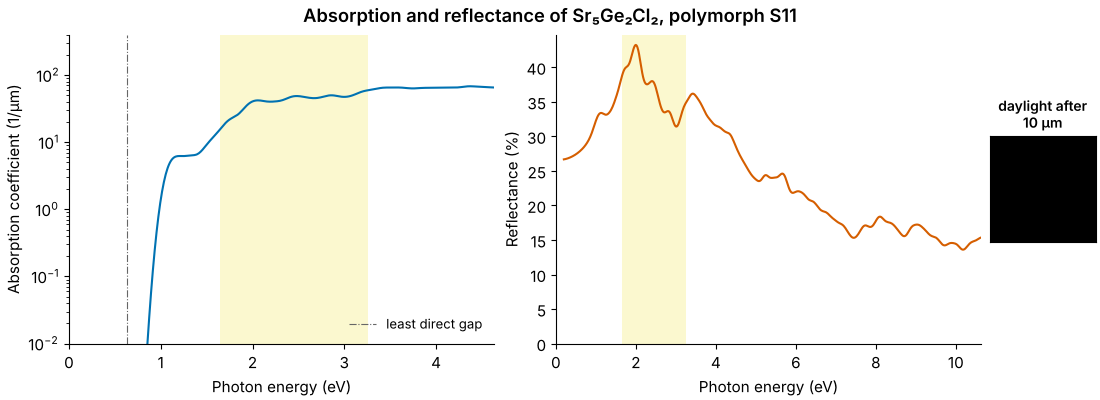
The absorption coefficient of the mean permittivity (left), and the reflectance face on as a mean over polarisations, smoothed by 0.05 eV (middle), moved up by 0.14 eV to HSE06's gap. Yellow marks the visible range. The square is the colour of daylight after 10 µm of the crystal, with no loss to reflection.

Daylight that has passed 10 µm of the crystal has the CIELAB coordinates L* 0, a* 0, b* 0, which is black. With no shift it has L* 0, a* 0, b* 0, which is black. Daylight and the eye are the CIE's standards, D65 and the observer of 1931.

These are the most prominent peaks of the mean ε₂ between bands below 11 eV, after smoothing by 0.1 eV. The shares are those of the transitions within 0.25 eV of each, by the shells on which they start and end.

| Energy (eV) | ε₂ | Largest shares |
| --- | --- | --- |
| 2.00 | 12.77 | Ge p → Sr d 43% and Sr d → Sr d 23% |

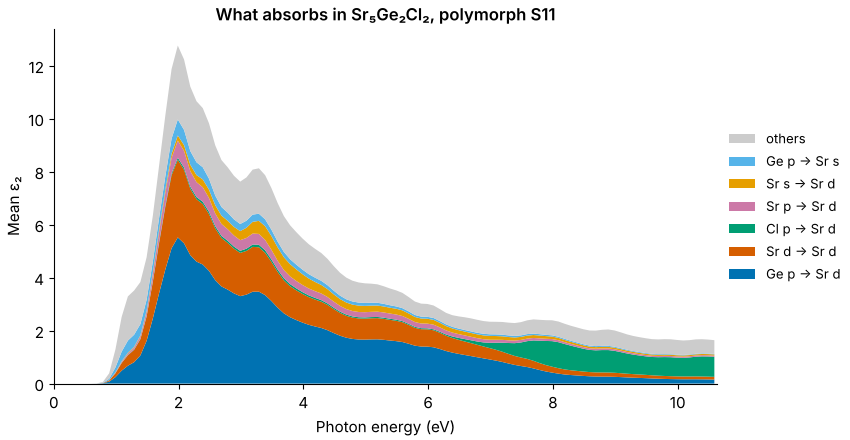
The mean ε₂, moved up by 0.14 eV to HSE06's gap, smoothed by 0.1 eV and split by the shells on which its transitions start and end. The shares are those at the coarser mesh's points, by the states' weights in the atoms' spheres.

#### Energy loss and films

A fast electron loses energy in proportion to −Im(1/ε), which peaks at a plasmon, where ε₁ passes through zero. A peak at which ε₁ stays far from zero comes from transitions between bands, and the main plasmon can lie above the range shown. Local fields, which are left out, move such peaks, and transitions above 30 eV count here only by their static part.

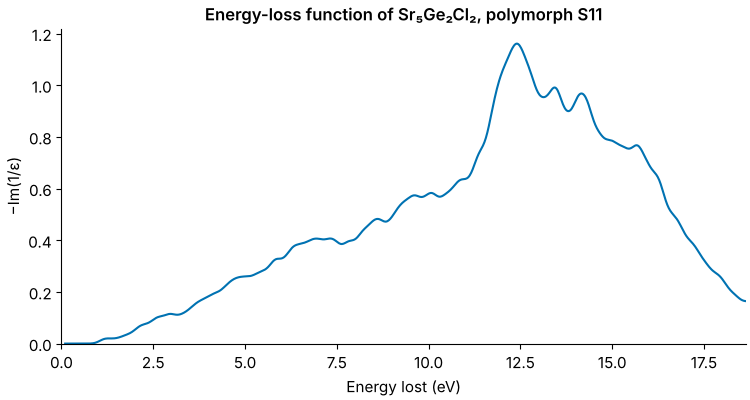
The loss function of the mean permittivity, as fast electrons would see it at small angles, moved up by 0.14 eV to HSE06's gap, smoothed by 0.1 eV.

| Peak (eV) | −Im(1/ε) | ε₁ there | ε₂ there |
| --- | --- | --- | --- |
| 12.40 | 1.16 | 0.23 | 0.78 |

A free-standing film of thickness d passes the share |(1 − r²) e^(iδ) / (1 − r² e^(2iδ))|² of the light, with r = (√ε − 1)/(√ε + 1) and δ = 2π √ε d/λ. The table gives it in %, for the mean permittivity.

| Wavelength (nm) | 50 nm | 200 nm | 1000 nm |
| --- | --- | --- | --- |
| 193 | 3.7 | 0.0 | 0.0 |
| 248 | 3.9 | 0.0 | 0.0 |
| 355 | 2.9 | 0.0 | 0.0 |
| 405 | 5.9 | 0.0 | 0.0 |
| 486 | 5.6 | 0.0 | 0.0 |
| 589 | 6.0 | 0.0 | 0.0 |
| 656 | 8.1 | 0.1 | 0.0 |
| 1064 | 24.6 | 11.8 | 0.1 |
| 1550 | 51.3 | 73.3 | 34.0 |
| 2500 | 75.6 | 32.3 | 33.3 |

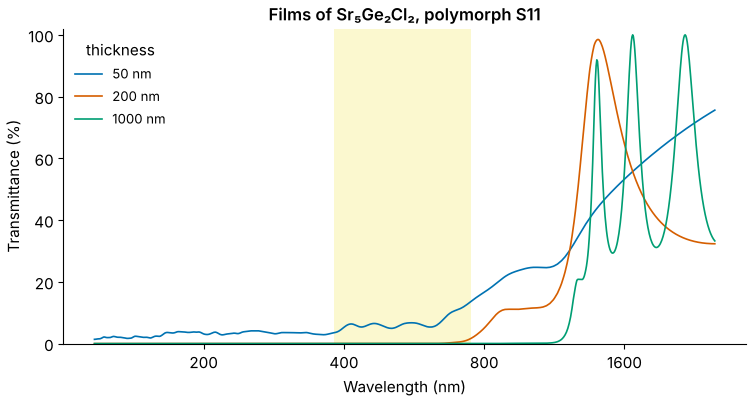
The transmittance of free-standing films of fine grains, with their interference fringes, moved up by 0.14 eV to HSE06's gap. Yellow marks the visible range.

#### Refractive index

Under the gap the principal indices are the roots of the tensor's eigenvalues, and the birefringence is the greatest less the least. The lattice's part, which lowers the index in the infrared, is left out.

| Wavelength (nm) | Least | Middle | Greatest | Mean | Birefringence |
| --- | --- | --- | --- | --- | --- |
| 2500 | 3.018 | 3.077 | 3.506 | 3.200 | 0.488 |
| 5000 | 2.980 | 3.037 | 3.414 | 3.144 | 0.433 |

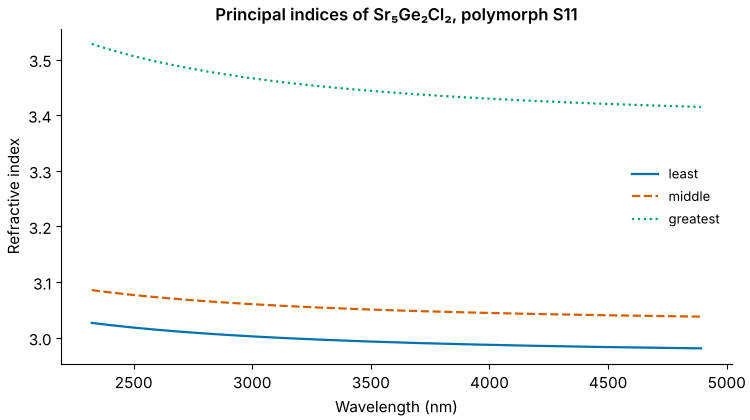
The three principal refractive indices where the crystal doesn't absorb by direct transitions, moved up by 0.14 eV to HSE06's gap. The lattice's part is left out.

#### Excitons

The band structure's run gave the edges' curvatures along x, y and z, as inverse masses in units of the free electron's: 3.990, 2.950, 4.777 for holes and 4.105, 5.858, 6.845 for electrons. Their means are 3.906 and 5.603, so the reduced mass is μ = 1/(3.906 + 5.603) = 0.105. With the electronic permittivity ε = 9.81, the hydrogen model binds an exciton by 13.606 eV × μ/ε² = 15 meV, at a radius of 0.529 Å × ε/μ = 49.4 Å. The model leaves out the masses' anisotropy, and the lattice's own screening, which would lower the binding. kT at 300 K is 25.9 meV.

#### As a solar absorber

A film of thickness d with a mirror behind it absorbs the share 1 − exp(−2αd) of each energy in the standard spectrum AM1.5G (ASTM G173, 1000 W/m²), which gives its short-circuit current J. Its dark current is taken as the emission of a perfect absorber with its gap of 0.6336 eV, without spin–orbit coupling, at 300 K: J₀ = 2πq (kT)³ (x² + 2x + 2) exp(−x)/(h³c²) = 4.05e-06 mA/cm², with q the electron's charge and x the gap over kT. So a weak edge lowers the current, and isn't allowed to raise the open-circuit voltage, V = kT ln(J/J₀ + 1)/q. The efficiency is the greatest power on the diode's curve, J × V × the fill factor, over the sunlight's. All the sunlight above the gap would give 61.2 mA/cm² and 20.4%, which is Shockley and Queisser's limit. Defects, reflection and transport are left out.

| Thickness (nm) | J (mA/cm²) | Share of the light above the gap (%) | V (V) | Fill factor | Efficiency (%) |
| --- | --- | --- | --- | --- | --- |
| 50 | 34.96 | 57 | 0.413 | 0.775 | 11.2 |
| 100 | 41.64 | 68 | 0.417 | 0.777 | 13.5 |
| 200 | 46.49 | 76 | 0.420 | 0.778 | 15.2 |
| 500 | 49.60 | 81 | 0.422 | 0.778 | 16.3 |
| 1000 | 50.77 | 83 | 0.423 | 0.779 | 16.7 |
| 2000 | 51.53 | 84 | 0.423 | 0.779 | 17.0 |
| 5000 | 52.03 | 85 | 0.423 | 0.779 | 17.1 |

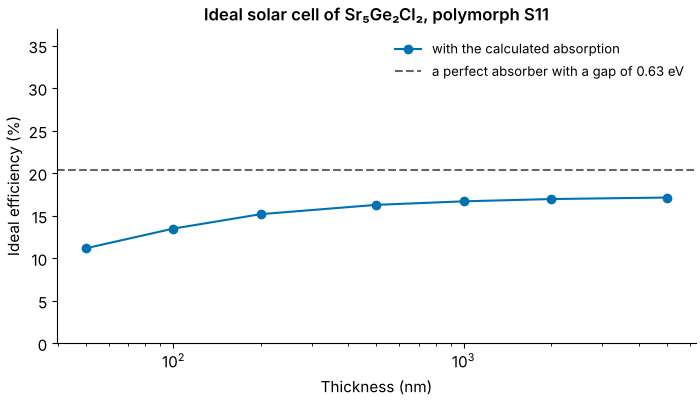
An ideal solar cell's efficiency against the film's thickness, with two passes of the light and a perfect absorber's dark current.

#### Error bars

Each value was found again from the coarser mesh's spectrum, and with the gap raised by its own error bar. Its error bar is the root of the sum of the two changes' squares. That covers the sampling of the Brillouin zone alone. The last column has each value with r²SCAN+rVV10's own gap, and so shows how much it hangs on the functional. Neither covers excitons, local fields or the lattice's motion.

|  | Finer mesh | Coarser mesh | Gap raised by its error bar | ± | With no shift |
| --- | --- | --- | --- | --- | --- |
| Mean electronic permittivity after the shift | 9.810 | 10.597 | 9.767 | 0.788 | 10.312 |
| Least principal permittivity | 8.812 | 8.954 | 8.779 | 0.146 | 9.196 |
| Greatest principal permittivity | 11.466 | 12.901 | 11.405 | 1.436 | 12.184 |
| Mean index at 2500 nm | 3.2004 | 3.3358 | 3.1920 | 0.1356 | – |
| Birefringence at 2500 nm without local fields | 0.4877 | 0.6944 | 0.4821 | 0.2067 | – |
| Energy at which absorption first reaches 1 per µm (eV) | 0.985 | 1.014 | 0.997 | 0.031 | 0.854 |
| Absorption 0.5 eV above the least direct gap (1/µm) | 5.76 | 12.14 | 5.81 | 6.38 | 5.03 |
| Absorption 1 eV above the least direct gap (1/µm) | 14.83 | 16.33 | 14.96 | 1.50 | 13.50 |
| Ideal solar efficiency of a 500 nm film (%) | 16.29 | 15.80 | 16.64 | 0.60 | 11.43 |
| Ideal solar efficiency of a 2 µm film (%) | 16.97 | 16.47 | 17.41 | 0.67 | 11.91 |
| Solar limit of a perfect absorber with the same gap (%) | 20.42 | 20.42 | 21.03 | 0.61 | 14.68 |
| Reflectance at 589 nm (%) | 41.23 | 38.67 | 41.81 | 2.63 | 37.33 |

The error bar of HSE06's gaps is the 0.0126 eV between its two meshes, and covers the mesh alone.

#### Limits

The shift rests on HSE06. Another hybrid can give another gap, which the error bars don't cover.

Local fields differ between the axes, so they can change the birefringence by far more than its error bar here. A self-consistent response to a field includes them, and this spectrum doesn't.

Gaussians at a few k-points give the absorption just above the edge as separate bumps, and what they spill under the least direct gap is cut from ε₂ but kept in ε₁. So the onset and any thin film's efficiency are rough.



Further known sources of error: the limited number of empty bands.

## Carrier masses of Sr5Ge2Cl2 (S11)

The bands are VASP's, in r²SCAN, with a Hubbard U where the polymorph has one.

The values are those of state S11, which stands for the polymorph.

### The bands

The cell, in Å, is the one relaxed in r²SCAN+rVV10, with 54 atoms. Tensors below are in its Cartesian frame, directions in square brackets are the nearest short multiples of its vectors, within 8°, and k-points are fractions of its reciprocal vectors.

```
    9.4246    -0.0050     0.0036
   -3.5498    11.1583     0.0129
   -2.3146    -0.9456    16.0412
```

The density was found in r²SCAN without spin–orbit coupling, in VASP, with plane waves to 500 eV on a 3×3×2 mesh. rVV10, which serves the forces, is left out.

VASP printed these iterations, with the energy, its change and the residuals:

```
       N       E                     dE             d eps       ncg     rms          rms(c)
DAV:   1    -0.907254099374E+03   -0.90725E+03   -0.17955E+01  6860   0.122E+01    0.703E+01
DAV:   2    -0.907020603390E+03    0.23350E+00   -0.12620E+00  9470   0.456E+00    0.384E+01
DAV:   3    -0.907006698160E+03    0.13905E-01   -0.86782E-01  8780   0.210E+00    0.207E+00
DAV:   4    -0.906990240990E+03    0.16457E-01   -0.19508E-01  9220   0.157E+00    0.343E+00
DAV:   5    -0.906992475277E+03   -0.22343E-02   -0.18900E-02 10130   0.300E-01    0.276E-01
DAV:   6    -0.906992173005E+03    0.30227E-03   -0.15240E-03  6330   0.170E-01    0.143E-01
DAV:   7    -0.906992080053E+03    0.92952E-04   -0.16386E-04  4590   0.564E-02    0.662E-02
DAV:   8    -0.906992061805E+03    0.18247E-04   -0.38244E-05  4230   0.443E-02    0.349E-02
DAV:   9    -0.906992060627E+03    0.11786E-05   -0.18681E-05  4000   0.212E-02
   1 F= -.90699206E+03 E0= -.90699206E+03  d E =-.175226E-28
```

Transport needs the bands' slopes within a few kT of each edge, which a uniform mesh smooths over where a valley is narrow. So the levels were found on a 4×4×2 mesh, and its spacing was then halved, up to three times, wherever a band bends sharply near an edge. That gave 88 distinct k-points, 20 of them on the uniform mesh. 24 valence and 19 conduction bands come within 1.2 eV of the edges, and BoltzTraP2 fitted each by a Fourier series that reaches 165 Å in real space. The density, the levels and the fit took 10067 s on 60 CPUs (AMD EPYC).

These are the levels in eV that VASP returned at those k-points, beginning with the nearest to either edge. V1 is the highest valence level and C1 the lowest conduction level.

| k | V3 | V2 | V1 | C1 | C2 | C3 |
| --- | --- | --- | --- | --- | --- | --- |
| (0, 0, 0) | 3.9099 | 3.9372 | 4.2080 | 4.7459 | 5.2674 | 5.3040 |
| (0, 0.062, 0) | 3.9067 | 3.9261 | 4.1948 | 4.7727 | 5.2723 | 5.3082 |
| (0.062, −0.062, −0.125) | 3.9015 | 3.9144 | 4.1861 | 4.8011 | 5.2776 | 5.3098 |
| (0.062, 0.062, 0) | 3.9014 | 3.9086 | 4.1857 | 4.8020 | 5.2833 | 5.3049 |
| (0, 0.062, 0.125) | 3.8972 | 3.9203 | 4.1850 | 4.8116 | 5.2664 | 5.3029 |
| (0.062, 0, 0) | 3.9042 | 3.9258 | 4.1833 | 4.7750 | 5.2749 | 5.3025 |
| (0.062, 0, −0.125) | 3.9144 | 3.9256 | 4.1820 | 4.7968 | 5.2734 | 5.3099 |
| (0, 0.125, 0.125) | 3.8781 | 3.9112 | 4.1771 | 4.8565 | 5.2777 | 5.3198 |
| (0.062, −0.125, −0.125) | 3.8713 | 3.9014 | 4.1678 | 4.8484 | 5.2896 | 5.3224 |
| (0.062, 0.125, 0) | 3.8883 | 3.8973 | 4.1666 | 4.8659 | 5.2992 | 5.3170 |
| (0, 0.125, 0) | 3.8927 | 3.9047 | 4.1660 | 4.8405 | 5.2864 | 5.3209 |
| (0, 0, 0.125) | 3.9181 | 3.9272 | 4.1659 | 4.8059 | 5.2621 | 5.2983 |
| (0.062, −0.062, 0) | 3.8992 | 3.9250 | 4.1562 | 4.7970 | 5.2751 | 5.3114 |
| (0.062, 0.062, −0.125) | 3.9085 | 3.9242 | 4.1554 | 4.8387 | 5.2768 | 5.3193 |
| (0.125, 0, −0.125) | 3.8951 | 3.9039 | 4.1549 | 4.8389 | 5.2984 | 5.3196 |
| (0.062, 0.062, 0.125) | 3.8880 | 3.9113 | 4.1469 | 4.8672 | 5.2654 | 5.3136 |
| (0.125, 0.062, −0.125) | 3.8883 | 3.8968 | 4.1420 | 4.8798 | 5.3051 | 5.3244 |
| (0, 0.125, 0.25) | 3.8676 | 3.9199 | 4.1392 | 4.9393 | 5.2548 | 5.3037 |
| (0.062, −0.188, −0.125) | 3.8517 | 3.8868 | 4.1391 | 4.9192 | 5.3064 | 5.3427 |
| (0.125, 0.062, 0) | 3.8788 | 3.8852 | 4.1365 | 4.8754 | 5.2970 | 5.3241 |
| (0, 0.188, 0) | 3.8758 | 3.8923 | 4.1353 | 4.9259 | 5.3042 | 5.3392 |
| (0.125, −0.125, −0.25) | 3.8380 | 3.8864 | 4.1288 | 4.9277 | 5.2968 | 5.3357 |
| (0.125, 0.125, 0) | 3.8705 | 3.8780 | 4.1276 | 4.9300 | 5.3094 | 5.3407 |
| (0, 0.062, −0.125) | 3.9136 | 3.9356 | 4.1242 | 4.8443 | 5.2631 | 5.3072 |
| (0.125, 0, 0) | 3.8852 | 3.8944 | 4.1229 | 4.8483 | 5.2922 | 5.3132 |
| (0.062, 0.125, −0.125) | 3.8937 | 3.9056 | 4.1223 | 4.9117 | 5.2864 | 5.3323 |
| (0.062, −0.125, 0) | 3.8857 | 3.9006 | 4.1218 | 4.8586 | 5.2844 | 5.3279 |
| (0.125, 0, −0.25) | 3.8894 | 3.9124 | 4.1181 | 4.9217 | 5.2917 | 5.3234 |
| (0.062, 0, 0.125) | 3.9001 | 3.9136 | 4.1174 | 4.8591 | 5.2626 | 5.3007 |
| (0, 0.25, 0.25) | 3.8904 | 3.8996 | 4.1071 | 4.9805 | 5.1961 | 5.3002 |
| (0, 0.25, 0) | 3.8681 | 3.8829 | 4.1061 | 5.0099 | 5.3053 | 5.3517 |
| (0.188, 0, −0.125) | 3.8608 | 3.8696 | 4.0962 | 4.9168 | 5.3298 | 5.3366 |
| (0.062, −0.188, 0) | 3.8656 | 3.8779 | 4.0952 | 4.9412 | 5.3012 | 5.3440 |
| (0, 0, 0.25) | 3.8900 | 3.9412 | 4.0942 | 4.9372 | 5.2482 | 5.2966 |
| (0.125, −0.062, 0) | 3.8777 | 3.9036 | 4.0864 | 4.8605 | 5.2920 | 5.3162 |
| (0, 0.125, −0.125) | 3.8986 | 3.9201 | 4.0849 | 4.9140 | 5.2703 | 5.3150 |
| (0.188, −0.062, −0.125) | 3.8559 | 3.8646 | 4.0799 | 4.9114 | 5.3319 | 5.3353 |
| (0.125, −0.25, −0.25) | 3.8240 | 3.8482 | 4.0794 | 5.0202 | 5.2727 | 5.3436 |
| (0.125, 0.25, 0) | 3.8611 | 3.8730 | 4.0787 | 5.0437 | 5.3061 | 5.3398 |
| (0, 0.188, −0.125) | 3.8808 | 3.8945 | 4.0640 | 4.9981 | 5.2810 | 5.3042 |
| (0.125, 0, 0.125) | 3.8716 | 3.8915 | 4.0558 | 4.9377 | 5.2734 | 5.3237 |
| (0, 0.375, 0.25) | 3.8952 | 3.9192 | 4.0512 | 4.9962 | 5.1065 | 5.3359 |
| (0.125, 0.125, −0.25) | 3.8827 | 3.8962 | 4.0505 | 5.0361 | 5.2946 | 5.3120 |
| (0.188, 0, 0) | 3.8458 | 3.8579 | 4.0484 | 4.9429 | 5.3093 | 5.3481 |
| (0.125, −0.125, 0) | 3.8614 | 3.8861 | 4.0478 | 4.9084 | 5.2965 | 5.3307 |
| (0.125, −0.125, 0.5) | 3.8380 | 3.9057 | 4.0449 | 5.1096 | 5.2453 | 5.3165 |
| (0, 0.375, 0) | 3.8757 | 3.8957 | 4.0432 | 5.1295 | 5.2728 | 5.2744 |
| (0, 0.125, 0.5) | 3.8774 | 3.9357 | 4.0359 | 5.1273 | 5.2308 | 5.2799 |
| (0, 0.25, 0.5) | 3.8928 | 3.9121 | 4.0263 | 5.0415 | 5.1580 | 5.2693 |
| (0.125, −0.25, 0) | 3.8296 | 3.8424 | 4.0195 | 5.0614 | 5.3246 | 5.3382 |
| (0.125, −0.375, −0.25) | 3.8366 | 3.8579 | 4.0151 | 5.0863 | 5.1845 | 5.3560 |
| (0, 0, 0.5) | 3.8708 | 3.9935 | 4.0147 | 5.1770 | 5.2312 | 5.2375 |
| (0.125, 0.375, 0) | 3.8605 | 3.8994 | 4.0129 | 5.1097 | 5.2555 | 5.3006 |
| (0.125, 0, 0.25) | 3.8559 | 3.9161 | 4.0106 | 5.0599 | 5.2631 | 5.3293 |
| (0.188, −0.062, 0) | 3.8451 | 3.8638 | 4.0067 | 4.9442 | 5.3135 | 5.3395 |
| (0, 0.375, 0.5) | 3.9122 | 3.9362 | 4.0081 | 4.9743 | 5.0333 | 5.2886 |
| (0.125, 0.25, −0.25) | 3.8516 | 3.8678 | 4.0059 | 5.1766 | 5.2500 | 5.2880 |
| (0.125, 0.375, 0.25) | 3.8896 | 3.9087 | 3.9999 | 5.0060 | 5.0900 | 5.3323 |
| (0.125, −0.062, 0.125) | 3.8799 | 3.8887 | 3.9965 | 4.9544 | 5.2762 | 5.3144 |
| (0.125, 0, 0.5) | 3.8475 | 3.9545 | 3.9994 | 5.1733 | 5.2524 | 5.2926 |
| (0.125, −0.375, 0) | 3.8506 | 3.8624 | 3.9955 | 5.2050 | 5.2751 | 5.2928 |
| (0, 0.5, 0.5) | 3.9167 | 3.9812 | 3.9823 | 4.9610 | 4.9678 | 5.3057 |
| (0, 0.5, 0.25) | 3.9154 | 3.9488 | 3.9862 | 5.0309 | 5.0795 | 5.2971 |
| (0, 0.5, 0) | 3.8783 | 3.9538 | 3.9794 | 5.1904 | 5.1995 | 5.2819 |
| (0, 0.375, −0.25) | 3.9166 | 3.9203 | 3.9755 | 5.1131 | 5.1228 | 5.2708 |
| (0, 0.25, −0.25) | 3.8807 | 3.9182 | 3.9752 | 5.1831 | 5.1882 | 5.2542 |
| (0.25, −0.25, 0.5) | 3.7568 | 3.7683 | 3.9749 | 5.1517 | 5.2964 | 5.3727 |
| (0.25, 0, 0) | 3.8034 | 3.8202 | 3.9733 | 5.0439 | 5.3299 | 5.3798 |
| (0.25, 0.25, 0) | 3.7949 | 3.8366 | 3.9727 | 5.1457 | 5.3238 | 5.3532 |
| (0, 0.125, −0.25) | 3.9226 | 3.9364 | 3.9710 | 5.0425 | 5.2556 | 5.2635 |
| (0.125, 0.375, −0.25) | 3.8622 | 3.8850 | 3.9635 | 5.1719 | 5.2024 | 5.2805 |
| (0.125, 0.5, 0.5) | 3.8909 | 3.9232 | 3.9589 | 5.0056 | 5.0194 | 5.3043 |
| (0.25, 0, 0.5) | 3.7965 | 3.8707 | 3.9550 | 5.2092 | 5.3366 | 5.3490 |
| (0.125, 0.5, 0) | 3.8626 | 3.9277 | 3.9545 | 5.1742 | 5.2509 | 5.2640 |
| (0.125, 0.5, 0.25) | 3.9124 | 3.9233 | 3.9529 | 5.0314 | 5.0600 | 5.3256 |
| (0.125, 0.5, −0.25) | 3.8588 | 3.9044 | 3.9482 | 5.1148 | 5.1656 | 5.3098 |
| (0.125, −0.125, 0.25) | 3.8432 | 3.9054 | 3.9358 | 5.1154 | 5.2528 | 5.2927 |
| (0.125, 0.375, 0.5) | 3.8943 | 3.9087 | 3.9339 | 5.0342 | 5.0639 | 5.2944 |
| (0.5, 0, 0.5) | 3.7077 | 3.7107 | 3.8903 | 5.2517 | 5.3615 | 5.3655 |
| (0.25, 0.5, 0) | 3.8098 | 3.8596 | 3.8858 | 5.2184 | 5.2639 | 5.3341 |
| (0.25, 0.5, 0.5) | 3.8110 | 3.8202 | 3.8780 | 5.1270 | 5.1336 | 5.3380 |
| (0.25, −0.25, 0) | 3.7709 | 3.8006 | 3.8775 | 5.1521 | 5.3427 | 5.3517 |
| (0.25, 0.25, 0.5) | 3.7923 | 3.8295 | 3.8496 | 5.2019 | 5.2347 | 5.3396 |
| (0.5, 0.25, 0.5) | 3.6678 | 3.6688 | 3.8407 | 5.2913 | 5.3497 | 5.3695 |
| (0.5, 0.25, 0) | 3.6696 | 3.6710 | 3.7919 | 5.3361 | 5.3694 | 5.3824 |
| (0.5, 0, 0) | 3.6773 | 3.7670 | 3.7793 | 5.3528 | 5.3603 | 5.3742 |
| (0.5, 0.5, 0) | 3.6716 | 3.7460 | 3.7495 | 5.3384 | 5.3454 | 5.3913 |
| (0.5, 0.5, 0.5) | 3.6666 | 3.7395 | 3.7487 | 5.3139 | 5.3480 | 5.3539 |

BoltzTraP2 returned 4.2080 eV for the valence band's top and 4.7459 eV for the conduction band's bottom. Their difference is a gap of 0.538 eV, against 0.496 eV in the run that relaxed the cell, which had rVV10 and other settings. A semilocal gap is too narrow, and a hybrid functional widens it by mixing in exact exchange. In separate runs in our DFT code, the dielectric-dependent hybrid of r²SCAN made this state's gap 0.335 eV wider than r²SCAN did, so for transport the two sides were moved that much further apart. That matters only for carriers that heat excites across it, and leaves the masses as they are.

A series can swing between its points, so 24 further k-points beside the edges were calculated and kept out of the fit:

| k | V1 calculated | V1 fitted | C1 calculated | C1 fitted |
| --- | --- | --- | --- | --- |
| (−0.018, −0.011, 0.014) | 4.2065 | 4.2064 | 4.7492 | 4.7493 |
| (−0.013, 0.028, −0.079) | 4.1693 | 4.1699 | 4.7875 | 4.7874 |
| (0.048, −0.071, −0.048) | 4.1845 | 4.1837 | 4.7839 | 4.7847 |
| (0.088, 0.057, −0.205) | 4.1151 | 4.1123 | 4.9065 | 4.9042 |
| (−0.018, −0.011, −0.486) | 4.0154 | 4.0155 | 5.1763 | 5.1752 |
| (−0.013, 0.028, 0.421) | 4.0475 | 4.0390 | 5.1057 | 5.1290 |
| (0.048, −0.071, 0.452) | 4.0199 | 4.0145 | 5.1762 | 5.1569 |
| (0.088, 0.057, 0.295) | 4.0523 | 4.0510 | 5.0582 | 5.0578 |
| (−0.018, 0.239, 0.014) | 4.1094 | 4.1097 | 4.9933 | 4.9944 |
| (−0.013, 0.278, −0.079) | 4.0612 | 4.0593 | 5.0899 | 5.0911 |
| (0.048, 0.179, −0.048) | 4.1316 | 4.1322 | 4.9395 | 4.9402 |
| (0.088, 0.307, −0.205) | 4.0140 | 4.0117 | 5.1935 | 5.1712 |
| (−0.018, 0.239, −0.486) | 4.0285 | 4.0253 | 5.0501 | 5.0575 |
| (−0.013, 0.278, 0.421) | 4.0553 | 4.0586 | 4.9990 | 4.9897 |
| (0.048, 0.179, 0.452) | 4.0290 | 4.0328 | 5.0901 | 5.0801 |
| (0.088, 0.307, 0.295) | 4.0342 | 4.0389 | 5.0017 | 4.9894 |
| (−0.018, 0.489, −0.486) | 3.9848 | 3.9828 | 4.9614 | 4.9610 |
| (−0.013, −0.472, 0.421) | 3.9781 | 3.9792 | 4.9794 | 4.9745 |
| (0.048, 0.429, 0.452) | 3.9929 | 3.9853 | 4.9636 | 4.9593 |
| (0.088, −0.443, 0.295) | 3.9459 | 3.9609 | 5.0339 | 5.0356 |
| (0.232, −0.011, 0.014) | 3.9817 | 3.9830 | 5.0199 | 5.0194 |
| (0.237, 0.028, −0.079) | 4.0301 | 4.0253 | 5.0076 | 5.0115 |
| (0.298, −0.071, −0.048) | 3.8963 | 3.9146 | 5.0869 | 5.1037 |
| (0.338, 0.057, −0.205) | 3.9516 | 3.9247 | 5.1608 | 5.1895 |

Over all the bands, weighted by how near each level is to its edge, the root mean square miss is 4.8 meV. The series doesn't overshoot the calculated edges.

### Valleys and band edges

A valley is a minimum of a band's distance from the gap. Minima with a barrier of under 15 meV between them count as one valley, which is placed at a point of symmetry if it holds one, and its depth is that of its lowest point. These lie within 0.3 eV of their edge. Copies are those that symmetry makes, less any that are joined in that way, and more copies or bands hold more carriers at the same energy.

| Carriers | k | Depth (eV) | Copies | Bands |
| --- | --- | --- | --- | --- |
| holes | (0, 0, 0) | 0.000 | 1 | 1 |
| electrons | (0, 0, 0) | 0.000 | 1 | 1 |
| electrons | (0, 0.5, 0.5) | 0.205 | 1 | 1 |
| electrons | (0, 0.5, 0.5) | 0.222 | 1 | 1 |

The highest valence band is 0.46 eV wide among the calculated points, and the lowest conduction band 0.61 eV.

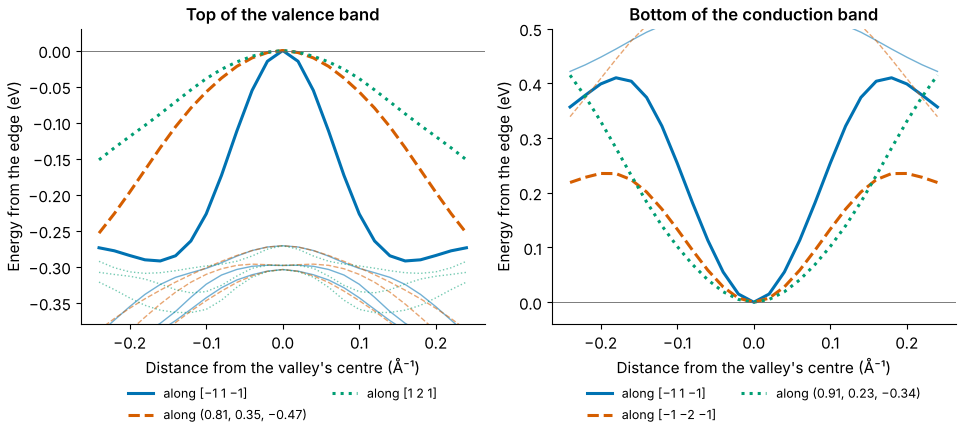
The interpolated bands of Sr5Ge2Cl2 (S11) near each edge, in r²SCAN, along the three principal axes of that side's conductivity. Thick lines are the band at the edge, and thin ones any of the next three that come into view. The two panels have their own scales.

The band at the holes' edge, in eV from that edge, through k = (0, 0, 0):

| Distance (Å⁻¹) | Along [−1 1 −1] | Along (0.81, 0.35, −0.47) | Along [1 2 1] |
| --- | --- | --- | --- |
| −0.24 | −0.2736 | −0.2533 | −0.1516 |
| −0.22 | −0.2778 | −0.2262 | −0.1350 |
| −0.20 | −0.2843 | −0.1966 | −0.1193 |
| −0.18 | −0.2903 | −0.1657 | −0.1039 |
| −0.16 | −0.2919 | −0.1348 | −0.0878 |
| −0.14 | −0.2847 | −0.1057 | −0.0711 |
| −0.12 | −0.2642 | −0.0798 | −0.0546 |
| −0.10 | −0.2267 | −0.0575 | −0.0390 |
| −0.08 | −0.1732 | −0.0382 | −0.0260 |
| −0.06 | −0.1119 | −0.0220 | −0.0158 |
| −0.04 | −0.0553 | −0.0102 | −0.0079 |
| −0.02 | −0.0149 | −0.0028 | −0.0023 |
| 0.00 | 0.0000 | 0.0000 | 0.0000 |
| 0.02 | −0.0149 | −0.0028 | −0.0023 |
| 0.04 | −0.0553 | −0.0102 | −0.0079 |
| 0.06 | −0.1119 | −0.0220 | −0.0158 |
| 0.08 | −0.1732 | −0.0382 | −0.0260 |
| 0.10 | −0.2267 | −0.0575 | −0.0390 |
| 0.12 | −0.2642 | −0.0798 | −0.0546 |
| 0.14 | −0.2847 | −0.1057 | −0.0711 |
| 0.16 | −0.2919 | −0.1348 | −0.0878 |
| 0.18 | −0.2903 | −0.1657 | −0.1039 |
| 0.20 | −0.2843 | −0.1966 | −0.1193 |
| 0.22 | −0.2778 | −0.2262 | −0.1350 |
| 0.24 | −0.2736 | −0.2533 | −0.1516 |

Its rise is its mean move away from the gap at ±0.04 Å⁻¹, and a parabola has m/mₑ = 3.81 eV Å² × k² over that rise. These masses are the fitted series' at this one point, and the next section's average over all the warm carriers.

| Along | Rise (meV) | Mass (mₑ) |
| --- | --- | --- |
| [−1 1 −1] | 55.30 | 0.11 |
| (0.81, 0.35, −0.47) | 10.20 | 0.60 |
| [1 2 1] | 7.90 | 0.77 |

The band at the electrons' edge, in eV from that edge, through k = (0, 0, 0):

| Distance (Å⁻¹) | Along [−1 1 −1] | Along [−1 −2 −1] | Along (0.91, 0.23, −0.34) |
| --- | --- | --- | --- |
| −0.24 | 0.3568 | 0.2188 | 0.4149 |
| −0.22 | 0.3784 | 0.2283 | 0.3757 |
| −0.20 | 0.3989 | 0.2353 | 0.3306 |
| −0.18 | 0.4102 | 0.2351 | 0.2817 |
| −0.16 | 0.4039 | 0.2239 | 0.2315 |
| −0.14 | 0.3743 | 0.2014 | 0.1832 |
| −0.12 | 0.3220 | 0.1702 | 0.1397 |
| −0.10 | 0.2542 | 0.1335 | 0.1019 |
| −0.08 | 0.1816 | 0.0950 | 0.0689 |
| −0.06 | 0.1131 | 0.0585 | 0.0408 |
| −0.04 | 0.0552 | 0.0280 | 0.0191 |
| −0.02 | 0.0149 | 0.0074 | 0.0050 |
| 0.00 | 0.0000 | 0.0000 | 0.0000 |
| 0.02 | 0.0149 | 0.0074 | 0.0050 |
| 0.04 | 0.0552 | 0.0280 | 0.0191 |
| 0.06 | 0.1131 | 0.0585 | 0.0408 |
| 0.08 | 0.1816 | 0.0950 | 0.0689 |
| 0.10 | 0.2542 | 0.1335 | 0.1019 |
| 0.12 | 0.3220 | 0.1702 | 0.1397 |
| 0.14 | 0.3743 | 0.2014 | 0.1832 |
| 0.16 | 0.4039 | 0.2239 | 0.2315 |
| 0.18 | 0.4102 | 0.2351 | 0.2817 |
| 0.20 | 0.3989 | 0.2353 | 0.3306 |
| 0.22 | 0.3784 | 0.2283 | 0.3757 |
| 0.24 | 0.3568 | 0.2188 | 0.4149 |

Its rises and masses are found in the same way.

| Along | Rise (meV) | Mass (mₑ) |
| --- | --- | --- |
| [−1 1 −1] | 55.20 | 0.11 |
| [−1 −2 −1] | 28.00 | 0.22 |
| (0.91, 0.23, −0.34) | 19.10 | 0.32 |

### Effective masses

The mass that counts for conduction averages over every valley and band that the carriers occupy. With one time τ between collisions, σ = ne²τ/m, so the calculated σ/τ and n give the tensor 1/m without any knowledge of τ.

For holes at 300 K, BoltzTraP2 returned these densities and conductivities, with σ/τ in 10¹⁶ S/(m s):

| Fermi level into the band (eV) | Holes per cm³ | xx | xy | xz | yy | yz | zz |
| --- | --- | --- | --- | --- | --- | --- | --- |
| −0.170 | 1.15×10¹⁶ | 0.0937 | −0.0424 | 0.0587 | 0.0648 | −0.0557 | 0.1013 |
| −0.150 | 2.49×10¹⁶ | 0.2031 | −0.0919 | 0.1272 | 0.1405 | −0.1207 | 0.2194 |
| −0.130 | 5.39×10¹⁶ | 0.4396 | −0.1989 | 0.2754 | 0.3041 | −0.2614 | 0.4749 |
| −0.110 | 1.17×10¹⁷ | 0.9505 | −0.4299 | 0.5953 | 0.6573 | −0.5650 | 1.0266 |
| −0.090 | 2.52×10¹⁷ | 2.0486 | −0.9261 | 1.2824 | 1.4162 | −1.2171 | 2.2118 |
| −0.070 | 5.40×10¹⁷ | 4.3874 | −1.9811 | 2.7431 | 3.0311 | −2.6036 | 4.7331 |
| −0.050 | 1.15×10¹⁸ | 9.2741 | −4.1773 | 5.7842 | 6.3986 | −5.4908 | 9.9876 |
| −0.030 | 2.38×10¹⁸ | 19.1132 | −8.5662 | 11.8619 | 13.1516 | −11.2630 | 20.5132 |
| −0.010 | 4.77×10¹⁸ | 37.6852 | −16.7321 | 23.1710 | 25.8011 | −22.0097 | 40.1877 |
| +0.010 | 9.04×10¹⁸ | 69.5442 | −30.3848 | 42.0834 | 47.2130 | −39.9921 | 73.3667 |
| +0.030 | 1.60×10¹⁹ | 118.2960 | −50.4234 | 69.8588 | 79.3005 | −66.3996 | 122.7820 |
| +0.050 | 2.64×10¹⁹ | 185.2450 | −76.2857 | 105.7520 | 122.0940 | −100.4510 | 188.0370 |
| +0.070 | 4.09×10¹⁹ | 269.7590 | −106.2320 | 147.3830 | 174.1610 | −139.6610 | 266.2350 |
| +0.090 | 6.02×10¹⁹ | 370.3870 | −138.0040 | 191.5860 | 233.5260 | −180.5400 | 353.4650 |
| +0.110 | 8.50×10¹⁹ | 485.3750 | −169.1390 | 234.8150 | 297.8710 | −218.9910 | 445.3590 |

Between those rows, the 1.0×10¹⁷ holes per cm³ of a net doping of 10¹⁷ have this σ/τ, in the same unit:

```
    0.8147    -0.3685     0.5103
   -0.3685     0.5634    -0.4843
    0.5103    -0.4843     0.8800
```

Dividing by ne²/mₑ = 0.2818, also in that unit, gives 1/m in 1/mₑ:

```
    2.891    -1.308     1.811
   -1.308     1.999    -1.719
    1.811    -1.719     3.123
```

Its principal masses are 0.17 along [1 −1 1], 0.78 along (0.81, 0.35, −0.47) and 1.3 along [1 2 1]. The conductivity mass of grains side by side is their harmonic mean, 0.374 mₑ. The Fermi level lies 0.114 eV from the edge, inside the gap, where one parabolic band of free electrons would hold 3.04×10¹⁷ per cm³. The density-of-states mass is therefore (1.00×10¹⁷/3.04×10¹⁷)^(2/3) = 0.477 mₑ.

With four different tenths of the k-points left out of the fit, though never the two at the edges, the conductivity mass is 0.3694, 0.3751, 0.3794 and 0.3736. Its largest change, 0.0050 mₑ, is taken as the error from the sampling.

For electrons at 300 K, BoltzTraP2 returned these densities and conductivities, with σ/τ in 10¹⁶ S/(m s):

| Fermi level into the band (eV) | Electrons per cm³ | xx | xy | xz | yy | yz | zz |
| --- | --- | --- | --- | --- | --- | --- | --- |
| −0.133 | 1.44×10¹⁶ | 0.1399 | −0.0482 | 0.0649 | 0.1984 | −0.0641 | 0.2328 |
| −0.113 | 3.11×10¹⁶ | 0.3025 | −0.1043 | 0.1404 | 0.4289 | −0.1386 | 0.5033 |
| −0.093 | 6.71×10¹⁶ | 0.6522 | −0.2249 | 0.3028 | 0.9249 | −0.2990 | 1.0853 |
| −0.073 | 1.44×10¹⁷ | 1.3982 | −0.4820 | 0.6490 | 1.9828 | −0.6413 | 2.3263 |
| −0.053 | 3.06×10¹⁷ | 2.9614 | −1.0200 | 1.3742 | 4.1991 | −1.3596 | 4.9262 |
| −0.033 | 6.36×10¹⁷ | 6.1253 | −2.1064 | 2.8409 | 8.6840 | −2.8176 | 10.1865 |
| −0.013 | 1.27×10¹⁸ | 12.1487 | −4.1650 | 5.6274 | 17.2175 | −5.6085 | 20.1938 |
| +0.007 | 2.40×10¹⁸ | 22.5989 | −7.7081 | 10.4390 | 32.0032 | −10.4966 | 37.5390 |
| +0.027 | 4.23×10¹⁸ | 38.7746 | −13.1241 | 17.8146 | 54.8190 | −18.1796 | 64.3643 |
| +0.047 | 6.88×10¹⁸ | 61.1765 | −20.4975 | 27.8529 | 86.2113 | −29.0741 | 101.5130 |
| +0.067 | 1.05×10¹⁹ | 89.5898 | −29.6550 | 40.2393 | 125.5480 | −43.3844 | 148.6730 |
| +0.087 | 1.50×10¹⁹ | 123.5900 | −40.3569 | 54.4899 | 171.6660 | −61.3730 | 205.0850 |
| +0.107 | 2.08×10¹⁹ | 163.0150 | −52.4833 | 70.2115 | 223.4740 | −83.6241 | 270.1100 |
| +0.127 | 2.78×10¹⁹ | 208.3370 | −66.1607 | 87.3247 | 280.3470 | −111.2520 | 343.6440 |
| +0.147 | 3.66×10¹⁹ | 261.0580 | −81.8518 | 106.2910 | 342.4050 | −146.1630 | 426.6190 |
| +0.167 | 4.78×10¹⁹ | 324.2500 | −100.5100 | 128.3720 | 410.9350 | −191.4570 | 521.6940 |

Between those rows, the 1.0×10¹⁷ electrons per cm³ of a net doping of 10¹⁷ have this σ/τ, in the same unit:

```
    0.9714    -0.3349     0.4509
   -0.3349     1.3775    -0.4454
    0.4509    -0.4454     1.6162
```

Dividing by ne²/mₑ = 0.2818, also in that unit, gives 1/m in 1/mₑ:

```
    3.447    -1.189     1.600
   -1.189     4.888    -1.581
    1.600    -1.581     5.736
```

Its principal masses are 0.13 along [1 −1 1], 0.27 along [1 2 1] and 0.39 along (0.91, 0.23, −0.34). The conductivity mass of grains side by side is their harmonic mean, 0.213 mₑ. The Fermi level lies 0.082 eV from the edge, inside the gap, where one parabolic band of free electrons would hold 1.02×10¹⁸ per cm³. The density-of-states mass is therefore (1.00×10¹⁷/1.02×10¹⁸)^(2/3) = 0.213 mₑ.

With four different tenths of the k-points left out of the fit, though never the two at the edges, the conductivity mass is 0.2118, 0.2138, 0.2135 and 0.2133. Its largest change, 0.0014 mₑ, is taken as the error from the sampling. BoltzTraP2's four fits and sums, for both carriers, took 24 s on 4 CPUs (AMD EPYC).

Hotter carriers reach further from the edge, where a band is no longer a parabola and other valleys begin:

| Carriers | T (K) | Lightest | Middle | Heaviest | Conductivity mass | Density-of-states mass |
| --- | --- | --- | --- | --- | --- | --- |
| holes | 300 | 0.167 | 0.783 | 1.33 | 0.374 | 0.477 |
| holes | 600 | 0.305 | 1.04 | 1.91 | 0.630 | 0.641 |
| holes | 900 | 0.589 | 1.56 | 3.11 | 1.13 | 0.892 |
| electrons | 300 | 0.127 | 0.272 | 0.393 | 0.213 | 0.213 |
| electrons | 600 | 0.168 | 0.410 | 0.489 | 0.287 | 0.263 |
| electrons | 900 | 0.258 | 0.682 | 0.731 | 0.447 | 0.362 |

### The undoped crystal

A band holds carriers as N = 2(m kT/2πħ²)^(3/2) levels at its edge would, with m the density-of-states mass above. Heat then excites nᵢ = √(N_c N_v) exp(−E_g/2kT) of each kind. The gap is 0.538 + 0.335 = 0.873 eV, with the correction from the dielectric-dependent hybrid of r²SCAN, and is kept at its value for atoms at rest. Hybrids differ in how much exact exchange they mix in, and so in the gap. In the calculation of this polymorph's optics, HSE06 widens it by 0.634 − 0.496 = 0.138 eV. That would multiply nᵢ at 300 K by exp((0.335 − 0.138) eV/2kT), which is about 45, and shows how uncertain nᵢ is.

| T (K) | N_c (per cm³) | N_v (per cm³) | E_g/2kT | nᵢ (per cm³) | Fermi level above the valence top (eV) |
| --- | --- | --- | --- | --- | --- |
| 300 | 2.46×10¹⁸ | 8.26×10¹⁸ | 16.88 | 2.10×10¹¹ | 0.452 |
| 600 | 9.58×10¹⁸ | 3.64×10¹⁹ | 8.44 | 4.03×10¹⁵ | 0.471 |
| 900 | 2.84×10¹⁹ | 1.10×10²⁰ | 5.63 | 2.01×10¹⁷ | 0.489 |

### The Hall effect

With one kind of carrier alone, a Hall measurement gives n/r in place of the carriers' density n. With one time between collisions, the factor r is 1 for a single parabolic band, and departs from it where bands are warped or where light and heavy carriers conduct together. The sums were taken on a mesh of 55×45×33. For each carrier, S is the sum of v²(−∂f/∂E) along an axis, in 1/mₑ, and A is that of the slopes times the band's curvature in the plane of two axes, in 1/mₑ². For a field along axis 3, r₃ = A₁₂/(S₁S₂), and likewise for the others. None is given where the carriers would have to move along an axis with a mass over 3, since they would hop. A time that changes with energy would raise r. The fit and these sums took 4 s on 16 CPUs (AMD EPYC).

For holes, axes 1, 2 and 3 lie along [−1 1 −1], (0.81, 0.35, −0.47) and [1 2 1].

| T (K) | Per cm³ | S₁ | S₂ | S₃ | A₂₃ | A₁₃ | A₁₂ | r₁ | r₂ | r₃ |
| --- | --- | --- | --- | --- | --- | --- | --- | --- | --- | --- |
| 300 | 10¹⁷ | 5.984 | 1.277 | 0.7530 | 0.9691 | 3.917 | 7.856 | 1.01 | 0.87 | 1.03 |
| 300 | 10¹⁹ | 5.464 | 1.233 | 0.7110 | 0.8798 | 3.140 | 6.915 | 1.00 | 0.81 | 1.03 |
| 300 | 10²⁰ | 3.270 | 1.025 | 0.5765 | 0.5852 | 0.8792 | 3.364 | 0.99 | 0.47 | 1.01 |
| 600 | 10¹⁷ | 3.264 | 0.9741 | 0.5246 | 0.5537 | 1.410 | 3.676 | 1.08 | 0.82 | 1.17 |
| 600 | 10¹⁹ | 3.106 | 0.9563 | 0.5112 | 0.5296 | 1.268 | 3.434 | 1.08 | 0.80 | 1.17 |
| 600 | 10²⁰ | 2.174 | 0.8413 | 0.4276 | 0.3896 | 0.6080 | 2.104 | 1.08 | 0.65 | 1.18 |
| 900 | 10¹⁷ | 1.654 | 0.6889 | 0.3219 | 0.2823 | 0.5403 | 1.602 | 1.27 | 1.01 | 1.47 |
| 900 | 10¹⁹ | 1.611 | 0.6823 | 0.3171 | 0.2754 | 0.5137 | 1.544 | 1.27 | 1.01 | 1.47 |
| 900 | 10²⁰ | 1.310 | 0.6323 | 0.2811 | 0.2256 | 0.3469 | 1.151 | 1.27 | 0.94 | 1.48 |

For electrons, axes 1, 2 and 3 lie along [−1 1 −1], [−1 −2 −1] and (0.91, 0.23, −0.34).

| T (K) | Per cm³ | S₁ | S₂ | S₃ | A₂₃ | A₁₃ | A₁₂ | r₁ | r₂ | r₃ |
| --- | --- | --- | --- | --- | --- | --- | --- | --- | --- | --- |
| 300 | 10¹⁷ | 7.854 | 3.676 | 2.545 | 9.517 | 20.26 | 29.47 | 1.02 | 1.01 | 1.02 |
| 300 | 10¹⁹ | 6.948 | 3.149 | 2.306 | 7.398 | 16.21 | 22.41 | 1.02 | 1.01 | 1.02 |
| 300 | 10²⁰ | 4.610 | 1.243 | 1.698 | 2.280 | 7.942 | 6.040 | 1.08 | 1.02 | 1.05 |
| 600 | 10¹⁷ | 5.948 | 2.441 | 2.048 | 5.608 | 13.13 | 16.72 | 1.12 | 1.08 | 1.15 |
| 600 | 10¹⁹ | 5.509 | 2.153 | 1.934 | 4.732 | 11.54 | 13.88 | 1.14 | 1.08 | 1.17 |
| 600 | 10²⁰ | 3.831 | 1.061 | 1.489 | 1.911 | 6.405 | 5.015 | 1.21 | 1.12 | 1.23 |
| 900 | 10¹⁷ | 3.885 | 1.370 | 1.469 | 2.834 | 7.487 | 8.078 | 1.41 | 1.31 | 1.52 |
| 900 | 10¹⁹ | 3.705 | 1.270 | 1.420 | 2.566 | 6.962 | 7.233 | 1.42 | 1.32 | 1.54 |
| 900 | 10²⁰ | 2.772 | 0.7978 | 1.157 | 1.392 | 4.526 | 3.618 | 1.51 | 1.41 | 1.64 |

### Limits

A mass's error bar is its largest change when a tenth of the k-points is left out of the fit. That covers the sampling alone, and not the functional or the model. Spin–orbit coupling is left out of S11, though heavy elements make up much of a band edge in the run that relaxed the cell, so that side's mass is uncertain. No Boltzmann mobility is given. The least direct gap is under 0.5 eV in the r²SCAN+rVV10 run that relaxed the cell, so the lightest mass is probably too small. Whether the crystal can be doped is a question for its defects.
